# Simulated properties of Na3Hg2HN6O19, polymorph S8

The nominal charges in Na3Hg2HN6O19 are Na +1, Hg +2, H +1, N +5 and O -2. A structure search gave the polymorphs and their orderings their names. “The learned potential” is the interatomic potential of that search. Our DFT code, like VASP, is a plane-wave DFT code. These logs supplement a report on the compound, whose other calculations supply the inputs that aren't derived here.

S8, an ordered state, as relaxed in r²SCAN+rVV10 with no U, in fractional coordinates:
P1; a 7.889, b 8.130, c 11.640, α 89.3, β 88.3, γ 89.1
Na 0.820 0.855 0.986
Na 0.609 0.066 0.436
Na 0.680 0.341 0.187
Na 0.543 0.072 0.735
Na 0.949 0.550 0.440
Na 0.870 0.562 0.736
Hg 0.210 0.253 0.981
Hg 0.085 0.982 0.419
Hg 0.275 0.750 0.194
Hg 0.355 0.487 0.733
H 0.260 0.714 0.422
H 0.496 0.318 0.886
N 0.842 0.867 0.615
N 0.130 0.668 0.946
N 0.844 0.010 0.217
N 0.359 0.154 0.225
N 0.596 0.716 0.333
N 0.637 0.369 0.557
N 0.105 0.269 0.571
N 0.372 0.805 0.630
N 0.906 0.219 0.837
N 0.446 0.921 0.983
N 0.676 0.517 0.969
N 0.046 0.414 0.186
O 0.653 0.495 0.616
O 0.088 0.243 0.463
O 0.983 0.354 0.852
O 0.400 0.913 0.557
O 0.296 0.960 0.965
O 0.751 0.583 0.048
O 0.711 0.709 0.402
O 0.002 0.318 0.106
O 0.046 0.701 0.861
O 0.962 0.767 0.593
O 0.225 0.071 0.224
O 0.843 0.107 0.303
O 0.922 0.877 0.222
O 0.427 0.198 0.132
O 0.738 0.838 0.695
O 0.265 0.585 0.940
O 0.381 0.827 0.734
O 0.141 0.158 0.638
O 0.566 0.975 0.924
O 0.789 0.217 0.769
O 0.198 0.450 0.194
O 0.650 0.592 0.876
O 0.739 0.336 0.477
O 0.527 0.854 0.311
O 0.933 0.466 0.252
O 0.541 0.590 0.285
O 0.085 0.416 0.602
O 0.515 0.273 0.579
O 0.331 0.661 0.594
O 0.953 0.094 0.892
O 0.625 0.372 0.983
O 0.481 0.821 0.065
O 0.166 0.740 0.372
O 0.397 0.284 0.840
O 0.423 0.192 0.317
O 0.829 0.997 0.556
O 0.765 0.054 0.131
O 0.077 0.720 0.043
Na has 6 to 9 O at 2.28–2.77 Å (uncounted ones from 2.82); Hg has 2 to 6 O at 2.08–2.66 Å (uncounted ones from 2.59); H has 1 O at 0.97–1.00 Å; N has 3 O at 1.22–1.30 Å.
By those neighbours, the Na polyhedra share corners and edges with one another and form sheets; the Hg polyhedra share corners with one another and form isolated groups; no two H share an anion; no two N share an anion. All the bonds between cations and anions together form a three-dimensional network.

A calculation below may use another cell or other axes, or relax the structure again.

## Thermal expansion and heat capacity of polymorph S8

The phonons here are calculated in the learned interatomic potential that was used for the structure search.

A harmonic crystal doesn't expand. A real one does because its frequencies change with strain, so that straining it can lower the phonons' free energy at the cost of some elastic energy. Two routes are taken. The first expands to first order about the static structure, which gives every direction. The second finds the least of the free energy over several volumes, which also gives the bulk modulus against temperature, but it keeps the static shape of the cell at each volume. Neither includes the change of frequency that the phonons' own amplitudes bring.

### Polymorph S8

The structure (P1, 62 atoms) was taken from DFT and relaxed again in the learned potential, since phonons need a structure at rest in the forces that are used. Its volume went from 12.034 to 12.301 Å³ per atom, a change of 2.2%, and the furthest that an atom moved within the cell was 0.156 Å. The conventional cell is then a = 7.981, b = 8.183 and c = 11.683 Å, with α = 89.4°, β = 88.5° and γ = 89.3°.

The force constants come from moving each of the 62 atoms of the primitive cell by ±0.02 Å along three axes, in a supercell of 3038 atoms whose shortest repeat is 36.1 Å. On a mesh of 8×8×6 wave vectors, which avoids Γ, the frequencies reach 111.09 THz and average 16.44 THz. As interpolated, the lowest is imaginary, at 0.17i THz, and the 0.01% of the modes that are imaginary or under 0.1 THz are left out of every sum.

The softest interpolated modes were calculated again in supercells that hold their wave vectors, which are given in the conventional cell's reciprocal axes.

| q | Atoms in the supercell | Lowest mode as interpolated (THz) | Calculated directly (THz) |
| --- | --- | --- | --- |
| (−1/18, −1/18, 1/9) | 1116 | 0.24i | 0.18 |
| (0, 1/8, −1/8) | 496 | 0.20i | 0.28 |

The mesh's modes are spread as follows, per atom of the crystal. Each mode is divided among the elements by their shares of its kinetic energy.

| Frequency (THz) | All | H | N | O | Na | Hg |
| --- | --- | --- | --- | --- | --- | --- |
| 0.00 to 3.70 | 0.7420 | 0.0006 | 0.0722 | 0.4270 | 0.0736 | 0.1686 |
| 3.70 to 7.41 | 0.8047 | 0.0019 | 0.0513 | 0.5500 | 0.1864 | 0.0151 |
| 7.41 to 11.11 | 0.1305 | 0.0011 | 0.0091 | 0.0856 | 0.0299 | 0.0047 |
| 11.11 to 14.81 | 0.0484 | 0.0019 | 0.0004 | 0.0424 | 0.0001 | 0.0036 |
| 14.81 to 18.52 | 0.0161 | 0.0005 | 0.0001 | 0.0144 | 0.0000 | 0.0011 |
| 18.52 to 22.22 | 0.2252 | 0.0145 | 0.0130 | 0.1976 | 0.0001 | 0.0001 |
| 22.22 to 25.92 | 0.3716 | 0.0003 | 0.1588 | 0.2122 | 0.0001 | 0.0002 |
| 25.92 to 29.63 | 0.0161 | 0.0147 | 0.0001 | 0.0013 | 0.0000 | 0.0000 |
| 29.63 to 33.33 | 0.2097 | 0.0153 | 0.0061 | 0.1882 | 0.0001 | 0.0000 |
| 37.03 to 40.74 | 0.0954 | 0.0144 | 0.0547 | 0.0263 | 0.0000 | 0.0000 |
| 40.74 to 44.44 | 0.1927 | 0.0010 | 0.1346 | 0.0570 | 0.0001 | 0.0000 |
| 44.44 to 48.14 | 0.1151 | 0.0002 | 0.0801 | 0.0347 | 0.0000 | 0.0000 |
| 92.58 to 96.28 | 0.0161 | 0.0151 | 0.0000 | 0.0010 | 0.0000 | 0.0000 |
| 107.39 to 111.10 | 0.0161 | 0.0152 | 0.0000 | 0.0009 | 0.0000 | 0.0000 |

#### Heat capacity and entropy

With x = hν/kT, a mode adds k·x²eˣ/(eˣ − 1)² to the heat capacity, k[x/(eˣ − 1) − ln(1 − e⁻ˣ)] to the entropy, and hν/2 + kT ln(1 − e⁻ˣ) to the free energy. These are averaged over the mesh, and given per atom. The mean square frequency is 557.58 THz², which corresponds to a Debye temperature of (h/k)·√(5⟨ν²⟩/3) = 1463 K.

| T (K) | Free energy (meV) | Energy (meV) | Entropy (k) | Cv (k) | Cv (J/(g K)) |
| --- | --- | --- | --- | --- | --- |
| 0 | 102.00 | 102.00 | 0.0000 | 0.0000 | 0.0000 |
| 30 | 101.86 | 102.30 | 0.1713 | 0.3253 | 0.0976 |
| 40 | 101.66 | 102.65 | 0.2881 | 0.4945 | 0.1484 |
| 50 | 101.36 | 103.15 | 0.4160 | 0.6560 | 0.1968 |
| 75 | 100.10 | 104.93 | 0.7475 | 0.9810 | 0.2943 |
| 100 | 98.15 | 107.30 | 1.0616 | 1.1982 | 0.3594 |
| 125 | 95.55 | 110.05 | 1.3458 | 1.3460 | 0.4038 |
| 150 | 92.37 | 113.07 | 1.6013 | 1.4564 | 0.4369 |
| 200 | 84.49 | 119.73 | 2.0451 | 1.6310 | 0.4893 |
| 250 | 74.84 | 127.09 | 2.4256 | 1.7821 | 0.5346 |
| 300 | 63.65 | 135.07 | 2.7629 | 1.9198 | 0.5759 |
| 350 | 51.07 | 143.62 | 3.0683 | 2.0441 | 0.6132 |
| 400 | 37.24 | 152.67 | 3.3486 | 2.1546 | 0.6463 |
| 450 | 22.25 | 162.16 | 3.6081 | 2.2514 | 0.6754 |
| 500 | 6.17 | 172.05 | 3.8498 | 2.3355 | 0.7006 |
| 600 | −28.93 | 192.79 | 4.2882 | 2.4709 | 0.7412 |
| 700 | −67.59 | 214.54 | 4.6770 | 2.5720 | 0.7716 |
| 800 | −109.42 | 237.04 | 5.0257 | 2.6481 | 0.7944 |
| 900 | −154.11 | 260.12 | 5.3411 | 2.7064 | 0.8119 |
| 1000 | −201.39 | 283.65 | 5.6287 | 2.7517 | 0.8255 |

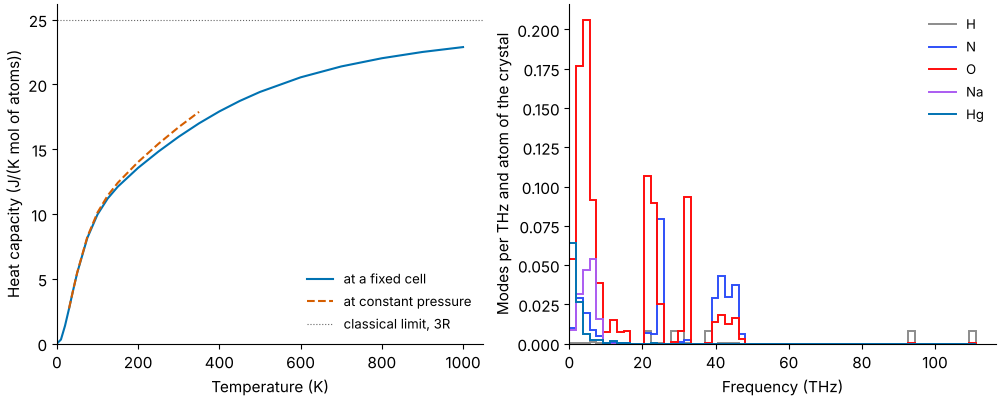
The lattice's heat capacity in S8 (left), and the density of the phonons from which it comes, divided among the elements by their shares of each mode's kinetic energy (right). The curve at constant pressure ends before the strain from warming passes 1.7% in the mean or 3% in one direction.

#### Stiffness

The cell was strained by ±0.6% in each of the six Voigt directions, with shears as engineering strains, and its atoms were relaxed each time. x, y and z are the Cartesian axes in which the conventional cell's unit vectors are a = (1.000, 0.000, 0.000), b = (0.012, 1.000, 0.000), c = (0.027, 0.010, 1.000). Stresses are in GPa, and positive in tension.

| Strain | xx | yy | zz | yz | xz | xy | Energy (meV/atom) | Largest shift (Å) |
| --- | --- | --- | --- | --- | --- | --- | --- | --- |
| +xx | 0.161 | 0.105 | 0.084 | 0.009 | 0.012 | 0.003 | 0.037 | 0.024 |
| −xx | −0.172 | −0.110 | −0.090 | −0.009 | −0.014 | −0.002 | 0.037 | 0.023 |
| +yy | 0.104 | 0.214 | 0.090 | 0.006 | 0.013 | 0.009 | 0.048 | 0.024 |
| −yy | −0.111 | −0.226 | −0.094 | −0.004 | −0.012 | −0.010 | 0.050 | 0.026 |
| +zz | 0.083 | 0.090 | 0.181 | 0.009 | −0.009 | 0.007 | 0.040 | 0.045 |
| −zz | −0.092 | −0.094 | −0.192 | −0.009 | 0.008 | −0.006 | 0.044 | 0.042 |
| +yz | 0.009 | 0.005 | 0.008 | 0.065 | 0.003 | 0.005 | 0.013 | 0.017 |
| −yz | −0.010 | −0.005 | −0.010 | −0.065 | −0.003 | −0.005 | 0.013 | 0.018 |
| +xz | 0.012 | 0.012 | −0.010 | 0.003 | 0.069 | 0.004 | 0.016 | 0.014 |
| −xz | −0.015 | −0.013 | 0.008 | −0.003 | −0.069 | −0.004 | 0.016 | 0.014 |
| +xy | 0.002 | 0.009 | 0.006 | 0.005 | 0.004 | 0.059 | 0.012 | 0.019 |
| −xy | −0.004 | −0.010 | −0.007 | −0.005 | −0.004 | −0.058 | 0.012 | 0.019 |

Each column of the stiffness is the difference between two such stresses over 0.012. So C₁₁ = (0.161 − (−0.172))/0.012 = 27.8 GPa. Making the matrix symmetric and giving it the relaxed structure's symmetry changes no entry by more than 0.1 GPa.

| C (GPa) | xx | yy | zz | yz | xz | xy |
| --- | --- | --- | --- | --- | --- | --- |
| xx | 27.8 | 17.9 | 14.5 | 1.5 | 2.2 | 0.5 |
| yy | 17.9 | 36.6 | 15.3 | 0.8 | 2.1 | 1.6 |
| zz | 14.5 | 15.3 | 31.1 | 1.5 | −1.4 | 1.1 |
| yz | 1.5 | 0.8 | 1.5 | 10.8 | 0.5 | 0.8 |
| xz | 2.2 | 2.1 | −1.4 | 0.5 | 11.6 | 0.7 |
| xy | 0.5 | 1.6 | 1.1 | 0.8 | 0.7 | 9.8 |

Its least eigenvalue is 8.9 GPa, so it resists every strain. Its inverse is the compliance S, and one over the sum of S's upper left nine entries is the static bulk modulus under even pressure, 20.5 GPa.

#### Grüneisen parameters

The force constants were calculated again in each of the twelve strained cells. A mode with eigenvector e and angular frequency ω then has γᵢ = −⟨e|∂D/∂εᵢ|e⟩/(2ω²) = −∂ln ω/∂εᵢ, where D is the dynamical matrix, and its volume parameter is the mean of γ along x, y and z. The optical modes at Γ are these. Modes within 0.005 THz share their mean. No separate long-range electric term is added to the phonons, so the splitting of longitudinal from transverse optical modes is missing at Γ and rough near it.

| Mode | THz | Mostly | γ xx | γ yy | γ zz | γ volume |
| --- | --- | --- | --- | --- | --- | --- |
| 4 | 0.86 | Hg 65% | 4.46 | 1.34 | 2.19 | 2.66 |
| 5 | 1.00 | Hg 75% | 2.45 | 3.70 | 2.21 | 2.78 |
| 6 | 1.04 | Hg 64% | 1.71 | 1.10 | 1.44 | 1.42 |
| 7 | 1.18 | Hg 60% | 2.42 | −0.70 | −0.42 | 0.43 |
| 8 | 1.21 | Hg 51% | 3.10 | 0.60 | 2.84 | 2.18 |
| 9 | 1.27 | Hg 52% | 0.79 | 1.25 | −0.47 | 0.52 |
| 10 | 1.33 | Hg 55% | 2.28 | 2.12 | −0.44 | 1.32 |
| 11 | 1.44 | Hg 45% | −0.40 | −0.22 | 0.07 | −0.18 |
| 12 | 1.56 | O 65% | 2.47 | 3.19 | 0.89 | 2.18 |
| 13 | 1.60 | O 50% | 1.08 | 1.26 | 0.06 | 0.80 |
| 14 | 1.64 | O 65% | 1.81 | 1.42 | −0.03 | 1.07 |
| 15 | 1.79 | O 53% | 1.88 | 1.56 | 2.25 | 1.89 |
| 16 | 1.89 | O 59% | 1.15 | 0.45 | 0.30 | 0.63 |
| 17 | 1.91 | O 66% | 2.27 | 1.60 | 1.28 | 1.72 |
| 18 | 2.02 | O 54% | 1.66 | 2.30 | 0.72 | 1.56 |
| 19 | 2.06 | O 60% | 1.78 | 1.80 | 1.23 | 1.60 |
| 20 | 2.08 | O 55% | 2.25 | 1.72 | 1.62 | 1.86 |
| 21 | 2.16 | O 65% | 0.39 | 1.98 | 0.12 | 0.83 |
| 22 | 2.19 | O 62% | 1.87 | 0.84 | 0.73 | 1.15 |
| 23 | 2.30 | O 63% | 2.22 | 1.76 | 1.06 | 1.68 |
| 24 | 2.38 | O 48% | 1.19 | 1.17 | 0.20 | 0.86 |
| 25 | 2.45 | O 58% | 1.91 | 1.08 | 0.37 | 1.12 |
| 26 | 2.55 | O 65% | 0.86 | 1.75 | 0.60 | 1.07 |
| 27 | 2.55 | O 61% | 1.18 | 1.29 | 0.40 | 0.96 |
| 28 | 2.64 | O 61% | 1.41 | 2.26 | 1.18 | 1.62 |
| 29 | 2.77 | O 72% | 1.23 | 1.47 | 0.55 | 1.09 |
| 30 | 2.81 | O 68% | 1.98 | 1.31 | 1.69 | 1.66 |
| 31 | 2.88 | O 68% | 1.30 | 1.68 | 0.98 | 1.32 |
| 32 | 2.90 | O 70% | 2.15 | 1.97 | 1.97 | 2.03 |
| 33 | 2.96 | O 73% | 3.48 | 2.14 | 2.16 | 2.59 |
| 34 | 3.04 | O 69% | 1.30 | 1.52 | 0.57 | 1.13 |
| 35 | 3.06 | O 71% | 2.33 | 2.10 | 0.67 | 1.70 |
| 36 | 3.12 | O 71% | 1.85 | 1.90 | 1.63 | 1.79 |
| 37 | 3.18 | O 65% | 0.99 | 1.10 | 0.88 | 0.99 |
| 38 | 3.31 | O 65% | 1.40 | 1.59 | 1.00 | 1.33 |
| 39 | 3.33 | O 68% | 1.87 | 2.91 | 1.43 | 2.07 |
| 40 | 3.38 | O 73% | 0.85 | 1.44 | 0.61 | 0.97 |
| 41 | 3.40 | O 71% | 1.21 | 1.75 | 1.65 | 1.54 |
| 42 | 3.46 | O 72% | 0.81 | 0.56 | 0.36 | 0.58 |
| 43 | 3.52 | O 77% | 0.73 | 1.62 | 1.69 | 1.35 |
| 44 | 3.60 | O 80% | 2.21 | 1.62 | 0.96 | 1.60 |
| 45 | 3.60 | O 76% | 2.21 | 1.62 | 0.96 | 1.60 |
| 46 | 3.64 | O 78% | 1.16 | 1.73 | 1.68 | 1.53 |
| 47 | 3.76 | O 76% | 1.46 | 1.92 | 1.57 | 1.65 |
| 48 | 3.79 | O 78% | 1.24 | 1.48 | 1.21 | 1.31 |
| 49 | 3.83 | O 64% | 1.54 | 2.19 | 1.15 | 1.63 |
| 50 | 3.87 | O 80% | 1.60 | 2.59 | 1.90 | 2.03 |
| 51 | 3.93 | O 78% | 0.93 | 1.12 | 1.06 | 1.04 |
| 52 | 3.99 | O 73% | 1.30 | 1.17 | 1.48 | 1.31 |
| 53 | 4.01 | O 73% | 1.10 | 2.00 | 1.50 | 1.54 |
| 54 | 4.11 | O 66% | 1.33 | 2.13 | 1.70 | 1.72 |
| 55 | 4.14 | O 79% | 1.33 | 1.48 | 0.83 | 1.21 |
| 56 | 4.17 | O 78% | 1.07 | 1.28 | 1.34 | 1.23 |
| 57 | 4.26 | O 77% | 1.27 | 1.74 | 1.00 | 1.34 |
| 58 | 4.29 | O 78% | 1.62 | 0.64 | 0.78 | 1.01 |
| 59 | 4.35 | O 79% | 1.29 | 1.86 | 0.55 | 1.23 |
| 60 | 4.43 | O 86% | 1.36 | 1.83 | 1.23 | 1.47 |
| 61 | 4.47 | O 66% | 1.22 | 1.08 | 1.79 | 1.36 |
| 62 | 4.51 | O 71% | 1.58 | 1.52 | 0.70 | 1.27 |
| 63 | 4.56 | O 68% | 0.48 | 1.89 | 0.19 | 0.85 |
| 64 | 4.61 | O 79% | 0.66 | 1.33 | 1.17 | 1.05 |
| 65 | 4.64 | O 73% | 0.71 | 1.51 | 0.72 | 0.98 |
| 66 | 4.70 | O 73% | 1.11 | 1.94 | 1.00 | 1.35 |
| 67 | 4.71 | O 64% | 0.72 | 1.74 | 0.78 | 1.08 |
| 68 | 4.80 | O 78% | 0.94 | 0.88 | 0.90 | 0.91 |
| 69 | 4.85 | O 74% | 1.22 | 1.55 | 0.73 | 1.17 |
| 70 | 4.91 | O 72% | 1.30 | 1.70 | 1.51 | 1.51 |
| 71 | 4.96 | O 70% | 1.64 | 2.06 | 1.14 | 1.61 |
| 72 | 5.02 | O 67% | 0.98 | 1.53 | 1.55 | 1.35 |
| 73 | 5.08 | O 76% | 1.53 | 2.38 | 1.41 | 1.77 |
| 74 | 5.13 | O 78% | 1.17 | 2.06 | 1.46 | 1.56 |
| 75 | 5.20 | O 65% | 0.78 | 1.67 | 1.16 | 1.20 |
| 76 | 5.34 | O 70% | 0.89 | 1.82 | 1.36 | 1.36 |
| 77 | 5.39 | O 59% | 0.96 | 1.89 | 1.53 | 1.46 |
| 78 | 5.53 | O 75% | 1.29 | 1.45 | 1.23 | 1.32 |
| 79 | 5.56 | O 75% | 1.22 | 1.93 | 1.12 | 1.42 |
| 80 | 5.70 | O 70% | 1.21 | 1.67 | 1.19 | 1.36 |
| 81 | 5.75 | O 68% | 1.38 | 1.74 | 1.62 | 1.58 |
| 82 | 5.77 | Na 48% | 0.48 | 0.67 | 1.14 | 0.76 |
| 83 | 5.90 | O 59% | 1.32 | 1.71 | 1.74 | 1.59 |
| 84 | 6.02 | O 69% | 1.73 | 1.29 | 1.57 | 1.53 |
| 85 | 6.19 | O 81% | 1.36 | 1.59 | 1.66 | 1.54 |
| 86 | 6.25 | O 51% | 1.14 | 1.76 | 1.06 | 1.32 |
| 87 | 6.32 | O 56% | 1.75 | 1.55 | 1.25 | 1.52 |
| 88 | 6.43 | O 49% | 1.34 | 1.12 | 2.02 | 1.49 |
| 89 | 6.47 | O 49% | 0.96 | 1.10 | 1.21 | 1.09 |
| 90 | 6.59 | O 48% | 1.12 | 1.26 | 1.28 | 1.22 |
| 91 | 6.66 | Na 49% | 1.69 | 1.33 | 1.29 | 1.44 |
| 92 | 6.83 | O 51% | 1.89 | 1.77 | 1.80 | 1.82 |
| 93 | 7.00 | O 53% | 1.32 | 0.97 | 1.08 | 1.12 |
| 94 | 7.07 | O 56% | 1.58 | 1.94 | 0.47 | 1.33 |
| 95 | 7.10 | O 55% | 1.87 | 1.94 | 1.57 | 1.80 |
| 96 | 7.27 | O 72% | 1.60 | 1.78 | 0.70 | 1.36 |
| 97 | 7.52 | O 83% | 1.98 | 2.02 | 0.53 | 1.51 |
| 98 | 7.69 | Na 62% | 1.71 | 1.82 | 1.75 | 1.76 |
| 99 | 7.95 | Na 64% | 1.61 | 1.24 | 1.79 | 1.54 |
| 100 | 8.39 | O 78% | 0.19 | 0.87 | −0.31 | 0.25 |
| 101 | 8.83 | O 76% | 0.10 | −0.14 | 0.82 | 0.26 |
| 102 | 8.94 | O 75% | 0.42 | 0.43 | 1.06 | 0.64 |
| 103 | 9.21 | O 77% | −0.49 | −0.03 | −1.61 | −0.71 |
| 104 | 9.50 | O 84% | 0.83 | 0.96 | 0.59 | 0.80 |
| 105 | 11.43 | O 87% | 0.24 | 0.07 | 1.13 | 0.48 |
| 106 | 12.28 | O 89% | −0.01 | 0.38 | 0.65 | 0.34 |
| 107 | 13.75 | O 87% | 0.04 | 0.23 | −0.29 | −0.01 |
| 108 | 15.73 | O 89% | 0.14 | 0.33 | −0.65 | −0.06 |
| 109 | 20.87 | H 88% | 0.11 | −0.14 | 0.08 | 0.01 |
| 110 | 21.44 | O 94% | 0.04 | 0.02 | 0.07 | 0.04 |
| 111 | 21.47 | O 93% | 0.04 | 0.06 | 0.13 | 0.08 |
| 112 | 21.50 | O 94% | 0.06 | 0.05 | 0.05 | 0.05 |
| 113 | 21.63 | O 93% | −0.06 | 0.07 | 0.15 | 0.05 |
| 114 | 21.68 | O 93% | 0.04 | 0.06 | 0.15 | 0.08 |
| 115 | 21.71 | O 95% | 0.03 | 0.05 | 0.10 | 0.06 |
| 116 | 21.75 | O 94% | −0.01 | 0.06 | 0.08 | 0.05 |
| 117 | 21.84 | O 94% | 0.03 | 0.05 | 0.09 | 0.06 |
| 118 | 21.84 | O 94% | 0.03 | 0.05 | 0.09 | 0.06 |
| 119 | 21.93 | O 93% | 0.06 | 0.00 | 0.09 | 0.05 |
| 120 | 21.97 | O 93% | −0.04 | 0.01 | 0.05 | 0.01 |
| 121 | 22.13 | O 94% | 0.07 | 0.01 | 0.13 | 0.07 |
| 122 | 22.21 | O 94% | 0.12 | 0.13 | 0.06 | 0.10 |
| 123 | 22.27 | O 94% | 0.07 | 0.14 | 0.01 | 0.07 |
| 124 | 22.33 | O 94% | 0.03 | 0.04 | 0.04 | 0.03 |
| 125 | 22.48 | O 94% | 0.12 | −0.01 | 0.06 | 0.05 |
| 126 | 22.58 | O 94% | 0.11 | 0.09 | 0.13 | 0.11 |
| 127 | 22.61 | O 93% | 0.06 | 0.14 | 0.11 | 0.10 |
| 128 | 22.84 | O 94% | 0.05 | 0.14 | 0.07 | 0.09 |
| 129 | 22.85 | O 93% | 0.11 | 0.14 | 0.10 | 0.12 |
| 130 | 22.93 | O 93% | 0.00 | 0.24 | 0.04 | 0.09 |
| 131 | 23.04 | O 94% | 0.06 | −0.02 | 0.06 | 0.04 |
| 132 | 23.09 | O 89% | −0.03 | 0.17 | −0.08 | 0.02 |
| 133 | 23.10 | O 94% | 0.08 | 0.06 | 0.14 | 0.09 |
| 134 | 24.36 | N 71% | 0.05 | 0.04 | 0.02 | 0.04 |
| 135 | 24.43 | N 76% | 0.04 | 0.02 | −0.03 | 0.01 |
| 136 | 24.46 | N 76% | 0.03 | 0.00 | 0.06 | 0.03 |
| 137 | 24.54 | N 77% | 0.07 | 0.06 | −0.02 | 0.04 |
| 138 | 24.67 | N 77% | −0.01 | 0.05 | 0.02 | 0.02 |
| 139 | 24.76 | N 77% | 0.01 | 0.02 | 0.02 | 0.02 |
| 140 | 24.78 | N 77% | −0.01 | 0.03 | 0.03 | 0.02 |
| 141 | 24.96 | N 77% | 0.01 | 0.05 | 0.04 | 0.04 |
| 142 | 24.98 | N 77% | 0.02 | 0.06 | 0.06 | 0.05 |
| 143 | 25.08 | N 77% | 0.00 | 0.04 | 0.03 | 0.02 |
| 144 | 25.09 | N 76% | 0.00 | 0.04 | 0.03 | 0.02 |
| 145 | 25.15 | N 76% | −0.02 | 0.02 | 0.01 | 0.00 |
| 146 | 29.53 | H 91% | −0.39 | −0.27 | 0.09 | −0.19 |
| 147 | 30.52 | H 93% | −0.29 | 0.41 | −0.12 | 0.00 |
| 148 | 31.20 | O 87% | 0.27 | 0.18 | 0.16 | 0.20 |
| 149 | 31.61 | O 94% | 0.17 | 0.07 | 0.29 | 0.18 |
| 150 | 32.02 | O 94% | 0.13 | 0.14 | 0.11 | 0.13 |
| 151 | 32.13 | O 97% | −0.01 | 0.04 | 0.05 | 0.02 |
| 152 | 32.27 | O 98% | 0.11 | 0.04 | 0.10 | 0.08 |
| 153 | 32.31 | O 96% | 0.09 | 0.16 | 0.06 | 0.10 |
| 154 | 32.39 | O 99% | 0.04 | 0.10 | 0.08 | 0.07 |
| 155 | 32.44 | O 98% | 0.05 | 0.13 | 0.07 | 0.09 |
| 156 | 32.45 | O 99% | 0.06 | 0.05 | 0.05 | 0.05 |
| 157 | 32.47 | O 99% | 0.04 | 0.07 | 0.04 | 0.05 |
| 158 | 32.51 | O 99% | 0.07 | 0.02 | 0.11 | 0.06 |
| 159 | 32.53 | O 99% | 0.09 | 0.00 | 0.08 | 0.06 |
| 160 | 37.57 | H 89% | −0.18 | −0.20 | −0.13 | −0.17 |
| 161 | 39.34 | N 68% | 0.02 | 0.16 | 0.02 | 0.06 |
| 162 | 39.81 | N 68% | 0.08 | −0.03 | 0.04 | 0.03 |
| 163 | 40.12 | N 63% | 0.12 | 0.15 | 0.17 | 0.15 |
| 164 | 40.28 | N 70% | 0.09 | 0.15 | 0.20 | 0.15 |
| 165 | 40.46 | N 70% | 0.06 | 0.03 | 0.16 | 0.08 |
| 166 | 40.87 | N 70% | 0.06 | 0.04 | 0.03 | 0.04 |
| 167 | 40.93 | N 70% | 0.06 | 0.16 | 0.09 | 0.10 |
| 168 | 41.09 | N 70% | 0.06 | 0.14 | 0.13 | 0.11 |
| 169 | 41.29 | N 70% | 0.07 | 0.09 | 0.09 | 0.08 |
| 170 | 41.58 | N 70% | 0.06 | 0.13 | 0.15 | 0.11 |
| 171 | 41.94 | N 69% | 0.06 | 0.12 | 0.07 | 0.08 |
| 172 | 42.16 | N 68% | 0.09 | 0.13 | 0.13 | 0.12 |
| 173 | 43.61 | N 70% | 0.08 | 0.06 | 0.04 | 0.06 |
| 174 | 43.80 | N 70% | 0.06 | −0.01 | 0.01 | 0.02 |
| 175 | 43.89 | N 70% | 0.09 | 0.04 | 0.11 | 0.08 |
| 176 | 44.20 | N 70% | 0.04 | 0.13 | 0.06 | 0.08 |
| 177 | 44.37 | N 70% | 0.06 | 0.05 | 0.03 | 0.05 |
| 178 | 44.44 | N 70% | 0.04 | 0.02 | 0.04 | 0.03 |
| 179 | 44.79 | N 70% | 0.07 | 0.05 | 0.05 | 0.05 |
| 180 | 45.17 | N 70% | 0.07 | 0.07 | 0.09 | 0.08 |
| 181 | 45.39 | N 70% | 0.00 | 0.04 | 0.02 | 0.02 |
| 182 | 45.58 | N 69% | 0.02 | 0.08 | −0.04 | 0.02 |
| 183 | 45.85 | N 69% | 0.03 | 0.11 | 0.08 | 0.07 |
| 184 | 46.79 | N 70% | −0.07 | 0.04 | −0.05 | −0.02 |
| 185 | 93.51 | H 93% | 0.27 | −0.10 | 0.22 | 0.13 |
| 186 | 111.05 | H 94% | 0.08 | 0.05 | −0.07 | 0.02 |

Over the whole mesh, with the branches numbered by frequency at each wave vector:

| Branch | Range (THz) | Mean γ | Its standard deviation | Heat capacity at 300 K (k) | Mostly |
| --- | --- | --- | --- | --- | --- |
| 1 | 0.17i to 0.81 | 2.42 | 2.18 | 0.978 | Hg 56% |
| 2 | 0.20 to 0.92 | 1.75 | 0.86 | 0.999 | Hg 58% |
| 3 | 0.36 to 0.99 | 1.91 | 1.54 | 0.999 | Hg 61% |
| 4 | 0.79 to 1.05 | 1.01 | 1.06 | 0.998 | Hg 63% |
| 5 | 0.89 to 1.12 | 0.85 | 0.93 | 0.998 | Hg 63% |
| 6 | 1.01 to 1.17 | 1.24 | 0.88 | 0.997 | Hg 60% |
| 7 | 1.06 to 1.26 | 1.08 | 1.03 | 0.997 | Hg 61% |
| 8 | 1.18 to 1.31 | 0.90 | 0.83 | 0.997 | Hg 55% |
| 9 | 1.26 to 1.39 | 1.02 | 0.76 | 0.996 | Hg 55% |
| 10 | 1.34 to 1.45 | 0.96 | 0.87 | 0.996 | Hg 50% |
| 11 | 1.40 to 1.53 | 0.84 | 0.68 | 0.995 | Hg 45% |
| 12 | 1.48 to 1.60 | 0.80 | 0.72 | 0.995 | O 53% |
| 13 | 1.56 to 1.74 | 1.14 | 0.52 | 0.994 | O 56% |
| 14 | 1.60 to 1.79 | 1.44 | 0.56 | 0.994 | O 60% |
| 15 | 1.69 to 1.84 | 1.39 | 0.50 | 0.993 | O 61% |
| 16 | 1.75 to 1.93 | 1.46 | 0.45 | 0.993 | O 61% |
| 17 | 1.81 to 1.98 | 1.50 | 0.42 | 0.992 | O 63% |
| 18 | 1.92 to 2.06 | 1.55 | 0.37 | 0.992 | O 62% |
| 19 | 1.99 to 2.13 | 1.43 | 0.32 | 0.991 | O 61% |
| 20 | 2.07 to 2.17 | 1.44 | 0.40 | 0.990 | O 59% |
| 21 | 2.12 to 2.24 | 1.44 | 0.36 | 0.990 | O 60% |
| 22 | 2.20 to 2.31 | 1.37 | 0.38 | 0.989 | O 61% |
| 23 | 2.27 to 2.36 | 1.30 | 0.29 | 0.989 | O 61% |
| 24 | 2.33 to 2.42 | 1.28 | 0.36 | 0.988 | O 60% |
| 25 | 2.38 to 2.49 | 1.27 | 0.32 | 0.987 | O 62% |
| 26 | 2.44 to 2.57 | 1.31 | 0.29 | 0.987 | O 60% |
| 27 | 2.52 to 2.64 | 1.35 | 0.32 | 0.986 | O 64% |
| 28 | 2.58 to 2.71 | 1.37 | 0.33 | 0.985 | O 66% |
| 29 | 2.62 to 2.78 | 1.40 | 0.27 | 0.984 | O 67% |
| 30 | 2.71 to 2.84 | 1.56 | 0.25 | 0.984 | O 68% |
| 31 | 2.77 to 2.90 | 1.58 | 0.26 | 0.983 | O 67% |
| 32 | 2.83 to 2.95 | 1.67 | 0.22 | 0.982 | O 68% |
| 33 | 2.89 to 3.02 | 1.56 | 0.28 | 0.982 | O 69% |
| 34 | 2.92 to 3.08 | 1.63 | 0.25 | 0.981 | O 70% |
| 35 | 3.00 to 3.12 | 1.59 | 0.25 | 0.980 | O 69% |
| 36 | 3.08 to 3.18 | 1.58 | 0.28 | 0.979 | O 68% |
| 37 | 3.13 to 3.25 | 1.50 | 0.27 | 0.979 | O 69% |
| 38 | 3.19 to 3.30 | 1.42 | 0.24 | 0.978 | O 70% |
| 39 | 3.26 to 3.34 | 1.41 | 0.22 | 0.977 | O 71% |
| 40 | 3.31 to 3.41 | 1.43 | 0.22 | 0.976 | O 72% |
| 41 | 3.35 to 3.46 | 1.36 | 0.23 | 0.976 | O 73% |
| 42 | 3.41 to 3.51 | 1.39 | 0.25 | 0.975 | O 72% |
| 43 | 3.48 to 3.58 | 1.45 | 0.20 | 0.974 | O 73% |
| 44 | 3.52 to 3.61 | 1.41 | 0.22 | 0.973 | O 74% |
| 45 | 3.57 to 3.67 | 1.41 | 0.21 | 0.973 | O 74% |
| 46 | 3.63 to 3.74 | 1.44 | 0.17 | 0.972 | O 74% |
| 47 | 3.67 to 3.78 | 1.39 | 0.24 | 0.971 | O 74% |
| 48 | 3.71 to 3.82 | 1.37 | 0.21 | 0.970 | O 74% |
| 49 | 3.78 to 3.87 | 1.40 | 0.23 | 0.969 | O 74% |
| 50 | 3.82 to 3.95 | 1.35 | 0.21 | 0.968 | O 74% |
| 51 | 3.91 to 4.01 | 1.43 | 0.16 | 0.967 | O 76% |
| 52 | 3.96 to 4.07 | 1.47 | 0.17 | 0.966 | O 77% |
| 53 | 4.01 to 4.10 | 1.41 | 0.19 | 0.966 | O 76% |
| 54 | 4.07 to 4.16 | 1.33 | 0.19 | 0.965 | O 75% |
| 55 | 4.12 to 4.21 | 1.38 | 0.18 | 0.964 | O 74% |
| 56 | 4.16 to 4.26 | 1.30 | 0.21 | 0.963 | O 75% |
| 57 | 4.21 to 4.31 | 1.33 | 0.16 | 0.962 | O 76% |
| 58 | 4.26 to 4.34 | 1.27 | 0.17 | 0.961 | O 76% |
| 59 | 4.32 to 4.38 | 1.26 | 0.18 | 0.961 | O 78% |
| 60 | 4.36 to 4.45 | 1.27 | 0.17 | 0.960 | O 76% |
| 61 | 4.41 to 4.50 | 1.22 | 0.15 | 0.959 | O 76% |
| 62 | 4.44 to 4.56 | 1.21 | 0.14 | 0.958 | O 76% |
| 63 | 4.49 to 4.61 | 1.24 | 0.17 | 0.957 | O 76% |
| 64 | 4.53 to 4.66 | 1.21 | 0.17 | 0.956 | O 76% |
| 65 | 4.60 to 4.72 | 1.22 | 0.16 | 0.955 | O 75% |
| 66 | 4.67 to 4.79 | 1.19 | 0.18 | 0.954 | O 75% |
| 67 | 4.71 to 4.85 | 1.31 | 0.19 | 0.952 | O 73% |
| 68 | 4.79 to 4.90 | 1.41 | 0.24 | 0.951 | O 74% |
| 69 | 4.85 to 4.95 | 1.42 | 0.24 | 0.950 | O 74% |
| 70 | 4.91 to 5.01 | 1.35 | 0.18 | 0.949 | O 73% |
| 71 | 4.97 to 5.11 | 1.47 | 0.19 | 0.948 | O 70% |
| 72 | 5.00 to 5.18 | 1.44 | 0.15 | 0.947 | O 73% |
| 73 | 5.08 to 5.23 | 1.46 | 0.18 | 0.945 | O 71% |
| 74 | 5.12 to 5.28 | 1.40 | 0.15 | 0.944 | O 74% |
| 75 | 5.22 to 5.39 | 1.34 | 0.12 | 0.942 | O 73% |
| 76 | 5.31 to 5.42 | 1.25 | 0.10 | 0.941 | O 71% |
| 77 | 5.37 to 5.51 | 1.32 | 0.13 | 0.939 | O 67% |
| 78 | 5.47 to 5.57 | 1.39 | 0.12 | 0.937 | O 65% |
| 79 | 5.54 to 5.63 | 1.30 | 0.14 | 0.936 | O 65% |
| 80 | 5.59 to 5.72 | 1.25 | 0.11 | 0.934 | O 62% |
| 81 | 5.68 to 5.82 | 1.30 | 0.15 | 0.932 | O 64% |
| 82 | 5.76 to 5.92 | 1.26 | 0.15 | 0.931 | O 63% |
| 83 | 5.81 to 5.99 | 1.35 | 0.13 | 0.929 | O 64% |
| 84 | 5.97 to 6.13 | 1.52 | 0.13 | 0.926 | O 63% |
| 85 | 6.02 to 6.20 | 1.37 | 0.18 | 0.924 | O 61% |
| 86 | 6.15 to 6.30 | 1.41 | 0.09 | 0.922 | O 62% |
| 87 | 6.20 to 6.39 | 1.35 | 0.10 | 0.920 | O 58% |
| 88 | 6.36 to 6.51 | 1.33 | 0.14 | 0.916 | O 55% |
| 89 | 6.47 to 6.62 | 1.25 | 0.15 | 0.913 | O 51% |
| 90 | 6.59 to 6.73 | 1.27 | 0.10 | 0.911 | O 48% |
| 91 | 6.67 to 6.84 | 1.40 | 0.12 | 0.908 | O 51% |
| 92 | 6.84 to 6.93 | 1.59 | 0.12 | 0.905 | O 51% |
| 93 | 6.90 to 7.06 | 1.49 | 0.15 | 0.903 | O 52% |
| 94 | 7.04 to 7.14 | 1.62 | 0.18 | 0.900 | O 56% |
| 95 | 7.11 to 7.27 | 1.52 | 0.17 | 0.897 | O 56% |
| 96 | 7.25 to 7.48 | 1.44 | 0.08 | 0.893 | O 65% |
| 97 | 7.50 to 7.73 | 1.62 | 0.14 | 0.885 | O 50% |
| 98 | 7.64 to 7.95 | 1.51 | 0.17 | 0.880 | O 51% |
| 99 | 7.89 to 8.16 | 1.51 | 0.06 | 0.874 | Na 62% |
| 100 | 8.39 to 8.52 | 0.38 | 0.06 | 0.861 | O 77% |
| 101 | 8.76 to 8.87 | 0.21 | 0.04 | 0.849 | O 77% |
| 102 | 8.89 to 8.97 | 0.52 | 0.06 | 0.846 | O 76% |
| 103 | 9.13 to 9.29 | −0.49 | 0.09 | 0.838 | O 78% |
| 104 | 9.47 to 9.57 | 0.66 | 0.08 | 0.827 | O 84% |
| 105 | 11.42 to 11.48 | 0.46 | 0.01 | 0.762 | O 87% |
| 106 | 12.28 to 12.33 | 0.34 | 0.01 | 0.731 | O 89% |
| 107 | 13.75 to 13.84 | 0.00 | 0.01 | 0.677 | O 87% |
| 108 | 15.72 to 15.83 | −0.06 | 0.00 | 0.604 | O 89% |
| 109 | 20.86 to 20.90 | −0.04 | 0.02 | 0.425 | H 88% |
| 110 | 21.44 to 21.45 | 0.04 | 0.00 | 0.407 | O 94% |
| 111 | 21.46 to 21.47 | 0.08 | 0.00 | 0.406 | O 93% |
| 112 | 21.50 to 21.50 | 0.05 | 0.00 | 0.405 | O 94% |
| 113 | 21.63 to 21.63 | 0.05 | 0.00 | 0.401 | O 93% |
| 114 | 21.67 to 21.68 | 0.08 | 0.00 | 0.400 | O 93% |
| 115 | 21.71 to 21.71 | 0.06 | 0.00 | 0.399 | O 94% |
| 116 | 21.75 to 21.76 | 0.05 | 0.00 | 0.397 | O 94% |
| 117 | 21.83 to 21.84 | 0.06 | 0.00 | 0.395 | O 94% |
| 118 | 21.84 to 21.84 | 0.06 | 0.00 | 0.395 | O 94% |
| 119 | 21.93 to 21.94 | 0.05 | 0.00 | 0.392 | O 93% |
| 120 | 21.96 to 21.97 | 0.01 | 0.00 | 0.390 | O 93% |
| 121 | 22.13 to 22.13 | 0.07 | 0.00 | 0.386 | O 94% |
| 122 | 22.21 to 22.22 | 0.11 | 0.00 | 0.383 | O 94% |
| 123 | 22.26 to 22.27 | 0.07 | 0.00 | 0.381 | O 94% |
| 124 | 22.33 to 22.33 | 0.04 | 0.00 | 0.379 | O 94% |
| 125 | 22.47 to 22.48 | 0.06 | 0.00 | 0.375 | O 94% |
| 126 | 22.58 to 22.59 | 0.11 | 0.00 | 0.372 | O 94% |
| 127 | 22.61 to 22.61 | 0.10 | 0.00 | 0.371 | O 93% |
| 128 | 22.83 to 22.84 | 0.09 | 0.00 | 0.364 | O 94% |
| 129 | 22.85 to 22.87 | 0.11 | 0.00 | 0.364 | O 93% |
| 130 | 22.93 to 22.94 | 0.10 | 0.00 | 0.362 | O 93% |
| 131 | 23.04 to 23.05 | 0.04 | 0.00 | 0.358 | O 94% |
| 132 | 23.08 to 23.09 | 0.03 | 0.00 | 0.357 | O 89% |
| 133 | 23.10 to 23.10 | 0.09 | 0.00 | 0.357 | O 94% |
| 134 | 24.35 to 24.37 | 0.04 | 0.00 | 0.321 | N 71% |
| 135 | 24.43 to 24.44 | 0.01 | 0.00 | 0.319 | N 76% |
| 136 | 24.46 to 24.48 | 0.03 | 0.00 | 0.318 | N 76% |
| 137 | 24.53 to 24.55 | 0.04 | 0.00 | 0.316 | N 77% |
| 138 | 24.67 to 24.68 | 0.02 | 0.00 | 0.313 | N 77% |
| 139 | 24.76 to 24.77 | 0.02 | 0.00 | 0.310 | N 77% |
| 140 | 24.78 to 24.80 | 0.02 | 0.00 | 0.310 | N 77% |
| 141 | 24.95 to 24.96 | 0.04 | 0.00 | 0.305 | N 77% |
| 142 | 24.98 to 25.00 | 0.05 | 0.00 | 0.304 | N 77% |
| 143 | 25.08 to 25.09 | 0.02 | 0.00 | 0.302 | N 76% |
| 144 | 25.09 to 25.10 | 0.02 | 0.00 | 0.302 | N 76% |
| 145 | 25.15 to 25.17 | 0.01 | 0.00 | 0.300 | N 76% |
| 146 | 29.50 to 29.57 | −0.18 | 0.01 | 0.202 | H 91% |
| 147 | 30.45 to 30.58 | 0.03 | 0.01 | 0.184 | H 93% |
| 148 | 31.20 to 31.29 | 0.20 | 0.00 | 0.171 | O 87% |
| 149 | 31.60 to 31.65 | 0.17 | 0.00 | 0.165 | O 94% |
| 150 | 32.02 to 32.04 | 0.12 | 0.00 | 0.158 | O 94% |
| 151 | 32.12 to 32.14 | 0.03 | 0.00 | 0.157 | O 97% |
| 152 | 32.27 to 32.28 | 0.08 | 0.00 | 0.154 | O 98% |
| 153 | 32.30 to 32.32 | 0.10 | 0.00 | 0.154 | O 96% |
| 154 | 32.39 to 32.40 | 0.07 | 0.00 | 0.152 | O 99% |
| 155 | 32.44 to 32.45 | 0.08 | 0.00 | 0.152 | O 98% |
| 156 | 32.45 to 32.46 | 0.05 | 0.00 | 0.152 | O 99% |
| 157 | 32.46 to 32.48 | 0.06 | 0.00 | 0.151 | O 99% |
| 158 | 32.51 to 32.52 | 0.07 | 0.00 | 0.151 | O 99% |
| 159 | 32.53 to 32.54 | 0.05 | 0.00 | 0.150 | O 99% |
| 160 | 37.55 to 37.58 | −0.17 | 0.01 | 0.089 | H 89% |
| 161 | 39.28 to 39.51 | 0.07 | 0.01 | 0.073 | N 68% |
| 162 | 39.81 to 40.01 | 0.05 | 0.01 | 0.069 | N 68% |
| 163 | 40.09 to 40.22 | 0.13 | 0.02 | 0.067 | N 66% |
| 164 | 40.27 to 40.41 | 0.12 | 0.01 | 0.066 | N 68% |
| 165 | 40.45 to 40.81 | 0.10 | 0.01 | 0.064 | N 70% |
| 166 | 40.76 to 41.01 | 0.11 | 0.01 | 0.062 | N 70% |
| 167 | 40.94 to 41.11 | 0.10 | 0.02 | 0.061 | N 70% |
| 168 | 41.04 to 41.33 | 0.11 | 0.01 | 0.060 | N 70% |
| 169 | 41.30 to 41.56 | 0.09 | 0.02 | 0.058 | N 70% |
| 170 | 41.42 to 41.73 | 0.11 | 0.01 | 0.057 | N 70% |
| 171 | 41.91 to 42.27 | 0.08 | 0.01 | 0.055 | N 69% |
| 172 | 42.08 to 42.56 | 0.09 | 0.01 | 0.053 | N 69% |
| 173 | 43.61 to 43.84 | 0.05 | 0.01 | 0.045 | N 70% |
| 174 | 43.78 to 43.93 | 0.05 | 0.01 | 0.044 | N 70% |
| 175 | 43.85 to 44.14 | 0.06 | 0.02 | 0.043 | N 70% |
| 176 | 44.13 to 44.32 | 0.06 | 0.01 | 0.042 | N 70% |
| 177 | 44.28 to 44.49 | 0.06 | 0.02 | 0.042 | N 70% |
| 178 | 44.45 to 44.75 | 0.07 | 0.02 | 0.041 | N 70% |
| 179 | 44.78 to 45.36 | 0.04 | 0.01 | 0.039 | N 70% |
| 180 | 45.10 to 45.47 | 0.05 | 0.02 | 0.038 | N 70% |
| 181 | 45.36 to 45.61 | 0.05 | 0.02 | 0.037 | N 69% |
| 182 | 45.58 to 45.86 | 0.04 | 0.01 | 0.036 | N 69% |
| 183 | 45.83 to 46.11 | 0.05 | 0.02 | 0.035 | N 69% |
| 184 | 46.62 to 47.04 | −0.03 | 0.01 | 0.032 | N 70% |
| 185 | 93.52 to 93.77 | 0.13 | 0.00 | 0.000 | H 93% |
| 186 | 111.05 to 111.09 | 0.02 | 0.00 | 0.000 | H 94% |

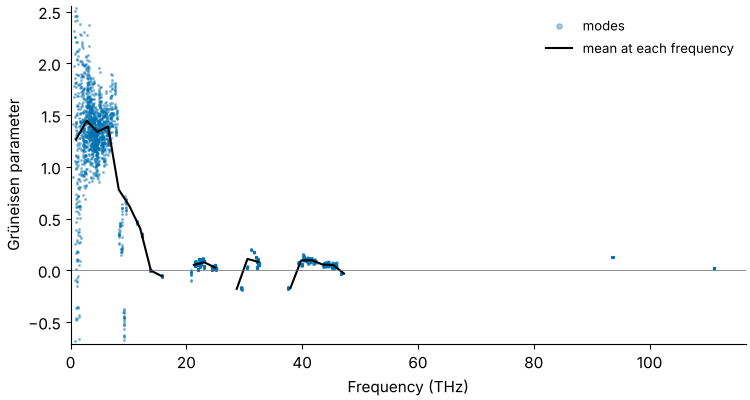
The volume Grüneisen parameters of 2,500 modes of S8 picked at random from the mesh, of which 19 lie outside the plot. A positive one softens as the crystal swells. Modes with a negative one hold 3.3% of the heat capacity at 300 K.

#### Expansion to first order

Warming at a fixed cell builds up a thermal pressure, positive in compression, whose slope with temperature is Σ c·γᵢ/V over the modes, where c is a mode's heat capacity. Letting the cell yield turns that into α = S·Σ c·γ/V. At 300 K, Cv = 1.9198 k per atom and V = 12.301 Å³ per atom, so Cv/V = 2.1548 MPa/K.

| Direction | γ, weighted by heat capacity | Thermal pressure's slope (MPa/K) | α (10⁻⁶/K) |
| --- | --- | --- | --- |
| xx | 1.205 | 2.596 | 68.29 |
| yy | 1.279 | 2.756 | 40.72 |
| zz | 0.873 | 1.882 | 6.30 |
| yz | −0.052 | −0.113 | −24.64 |
| xz | −0.128 | −0.276 | −45.03 |
| xy | 0.205 | 0.442 | 39.77 |

The first three add up to a volume coefficient of 115.3×10⁻⁶/K, and the shears are engineering strains. The tensor's principal values are −1.9, 30.3, 86.9×10⁻⁶/K. Zero-point motion alone swells the static cell by 1.46% in volume. The heat capacity at constant pressure adds T·V·α·C·α, which is 0.0893 k per atom at 300 K.

| T (K) | γ = αBV/Cv | α along a (10⁻⁶/K) | along b | along c | α volume | Volume over the static one (%) | Cp (J/(K mol of atoms)) |
| --- | --- | --- | --- | --- | --- | --- | --- |
| 30 | 1.397 | 26.17 | 5.06 | −6.73 | 24.86 | 1.487 | 2.711 |
| 40 | 1.377 | 34.26 | 9.59 | −7.08 | 37.25 | 1.518 | 4.127 |
| 50 | 1.365 | 40.65 | 14.22 | −6.46 | 48.98 | 1.561 | 5.484 |
| 75 | 1.344 | 51.36 | 23.61 | −3.57 | 72.11 | 1.715 | 8.240 |
| 100 | 1.326 | 57.53 | 29.62 | −1.00 | 86.91 | 1.915 | 10.115 |
| 125 | 1.307 | 61.25 | 33.38 | 0.79 | 96.22 | 2.145 | 11.417 |
| 150 | 1.284 | 63.61 | 35.82 | 2.01 | 102.26 | 2.393 | 12.411 |
| 200 | 1.225 | 66.25 | 38.68 | 3.48 | 109.26 | 2.924 | 14.012 |
| 250 | 1.160 | 67.58 | 40.25 | 4.33 | 113.02 | 3.481 | 15.415 |
| 300 | 1.098 | 68.32 | 41.22 | 4.90 | 115.31 | 4.052 | 16.704 |
| 350 | 1.045 | 68.77 | 41.88 | 5.32 | 116.85 | 4.632 | 17.882 |

Under 30 K the mesh is too coarse for the few modes that count. By 400 K the strain from warming has passed 1.7% in the mean or 3% in one direction, and a theory of first order gives no value.

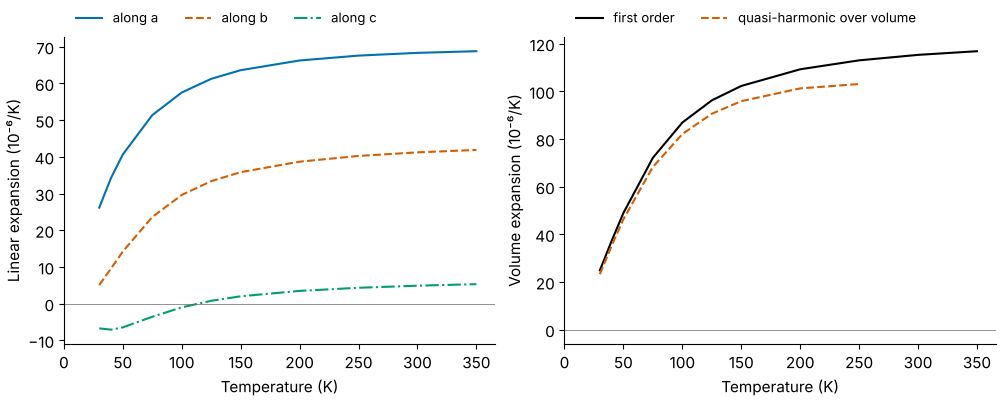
The coefficients of thermal expansion of S8, along the conventional cell's axes to first order (left) and of its volume (right). The first-order curves end before the strain from warming passes 1.7% in the mean or 3% in one direction. The quasi-harmonic curve ends where its least free energy leaves the volumes in the fit, or at 1,000 K.

#### The quasi-harmonic approximation over volume

At each of these volumes the cell's shape and the atoms were relaxed in the static potential, and the phonons were calculated again. Energies are in meV per atom, the static one being measured from the static minimum.

| Change (%) | Volume (Å³/atom) | Static energy | Static pressure (GPa) | Lowest mode (THz) | Mean (THz) | Phonons' free energy at 0 K | 300 K | 600 K | 900 K | In the fit |
| --- | --- | --- | --- | --- | --- | --- | --- | --- | --- | --- |
| −3.5 | 11.870 | 1.08 | 0.851 | 0.14i | 16.588 | 102.90 | 65.97 | −24.60 | −147.72 | yes |
| −2.0 | 12.055 | 0.34 | 0.451 | 0.14i | 16.523 | 102.50 | 65.01 | −26.37 | −150.34 | yes |
| −1.0 | 12.178 | 0.08 | 0.216 | 0.21i | 16.479 | 102.23 | 64.21 | −27.89 | −152.58 | yes |
| 0.0 | 12.301 | 0.00 | 0.000 | 0.18i | 16.442 | 102.00 | 63.64 | −28.94 | −154.12 | yes |
| 1.0 | 12.424 | 0.08 | −0.195 | 0.18i | 16.405 | 101.77 | 62.99 | −30.16 | −155.93 | yes |
| 2.0 | 12.547 | 0.30 | −0.373 | 0.19i | 16.371 | 101.56 | 62.35 | −31.37 | −157.72 | yes |
| 3.5 | 12.731 | 0.87 | −0.619 | 0.19i | 16.328 | 101.29 | 61.62 | −32.74 | −159.74 | yes |
| 5.0 | 12.916 | 1.72 | −0.845 | 0.20i | 16.275 | 100.96 | 60.42 | −35.05 | −163.18 | no |
| 7.0 | 13.162 | 3.16 | −1.058 | 0.20i | 16.228 | 100.67 | 59.49 | −36.82 | −165.80 | no |
| 9.5 | 13.469 | 5.43 | −1.296 | 0.22i | 16.173 | 100.33 | 58.38 | −38.95 | −168.95 | no |

Modes that are imaginary or under 0.1 THz are left out of the sums, and take their entropy with them. So the fit uses the longest run of volumes round the static one in which a real lowest mode keeps a third of its frequency, the share that is left out changes by under 0.05%, the cell relaxed, and the results lie on smooth curves.

The static energy is fitted by a third-order Birch–Murnaghan curve, which gives the calculated pressures within 0.01 GPa, and the phonons' free energy by a parabola, which misses it at 300 K by at most 0.078 meV per atom. Their sum F is least at the equilibrium volume. There B = V·∂²F/∂V², α = (∂s/∂V)/B with s the entropy, and Cp = Cv + T·V·B·α².

| T (K) | Volume (Å³/atom) | B (GPa) | α volume (10⁻⁶/K) | The same to first order | Cp (J/(K mol of atoms)) |
| --- | --- | --- | --- | --- | --- |
| 0 | 12.4729 | 20.5 | 0.0 | 0.0 | 0.000 |
| 50 | 12.4849 | 20.4 | 46.4 | 49.0 | 5.596 |
| 75 | 12.5030 | 20.2 | 68.3 | 72.1 | 8.345 |
| 100 | 12.5267 | 20.1 | 82.1 | 86.9 | 10.188 |
| 125 | 12.5538 | 19.9 | 90.6 | 96.2 | 11.454 |
| 150 | 12.5833 | 19.7 | 95.9 | 102.3 | 12.411 |
| 200 | 12.6457 | 19.4 | 101.2 | 109.3 | 13.938 |
| 250 | 12.7105 | 19.1 | 103.1 | 113.0 | 15.267 |

By 300 K the least free energy has left the volumes in the fit, and no value is given.

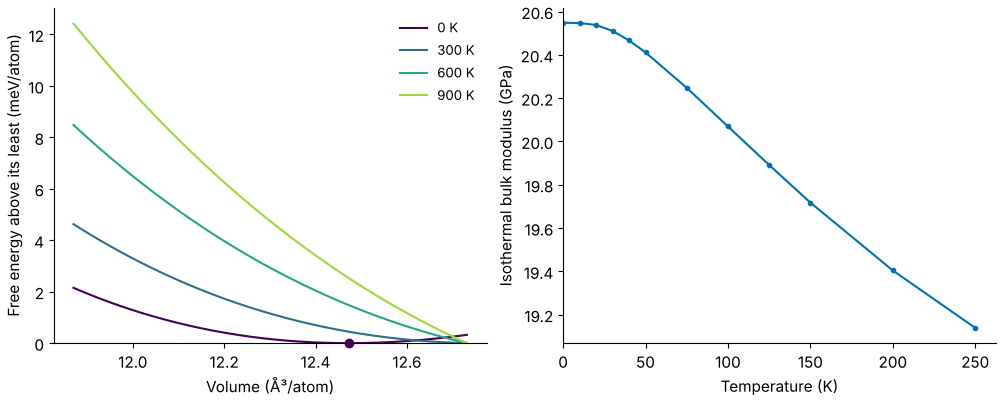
The fitted quasi-harmonic free energy of S8 against volume, each curve measured from its own lowest value, with a dot on each minimum that lies inside the range (left). The bulk modulus is the curvature at the minimum (right).

#### Error bars

The first-order calculation was repeated with a supercell of 1488 atoms, a mesh of 6×6×4 and strains of ±1.0%. Its lowest mode is 0.12i THz. At 300 K the two runs give the following.

| Run | α along a (10⁻⁶/K) | along b | along c | α volume | γ = αBV/Cv | Static B (GPa) | Cp (J/(K mol of atoms)) | Entropy (J/(K mol of atoms)) |
| --- | --- | --- | --- | --- | --- | --- | --- | --- |
| Main | 68.32 | 41.22 | 4.90 | 115.31 | 1.10 | 20.52 | 16.70 | 22.97 |
| Repeated | 82.64 | 22.85 | 7.32 | 113.45 | 1.08 | 20.52 | 16.66 | 22.98 |

The route over volume ends at 250 K, so the two theories' difference there is carried to 300 K in proportion to the temperature.

The potential was tested against r²SCAN+rVV10 in a cell of 62 atoms of S8, at rest and with every atom moved at random by about 0.06 Å along each axis, one way and then the opposite way. The part of the forces that changes sign is harmonic, and the part that keeps its sign is anharmonic.

| Part | DFT's rms force (eV/Å) | The potential's over DFT's, by least squares | Rms miss |
| --- | --- | --- | --- |
| Harmonic | 2.8558 | 0.99 | 2% |
| Anharmonic | 1.0734 | 0.97 | 5% |

Scaling each set of constants to match DFT gives a further row. The expansion goes as the cubic constants over the square of the harmonic ones, γ as their plain ratio, B as the harmonic ones, and the entropy as −1.5R times their logarithm.

| Value | Source | Arithmetic | Change |
| --- | --- | --- | --- |
| Volume expansion, first order (10⁻⁶/K) | supercell, mesh and strain | 113.45 − 115.31 | −1.86 |
| Volume expansion, first order (10⁻⁶/K) | the two theories | (103.07 − 113.02) × 300/250 | −11.94 |
| Volume expansion, first order (10⁻⁶/K) | the potential against DFT | 115.31 × (0.99²/0.97 − 1) | 1.20 |
| Grüneisen parameter, αBV/Cv | supercell, mesh and strain | 1.08 − 1.10 | −0.02 |
| Grüneisen parameter, αBV/Cv | the two theories | −11.94 × 0.0095, which is BV/Cv in 10⁶ K | −0.11 |
| Grüneisen parameter, αBV/Cv | the potential against DFT | 1.10 × (0.99/0.97 − 1) | 0.02 |
| Cp (J/(K mol of atoms)) | supercell, mesh and strain | 16.66 − 16.70 | −0.04 |
| Cp (J/(K mol of atoms)) | the expansion's bar | 2 × 12.14/119.07 × 0.74, which is Cp − Cv; 119.07 is the sum of the principal expansions without their signs | 0.15 |
| Vibrational entropy (J/(K mol of atoms)) | supercell, mesh and strain | 22.98 − 22.97 | 0.01 |
| Vibrational entropy (J/(K mol of atoms)) | the potential against DFT | 1.5R × ln 0.99 | −0.13 |
| Static bulk modulus (GPa) | supercell, mesh and strain | 20.52 − 20.52 | 0.00 |
| Static bulk modulus (GPa) | the potential against DFT | 20.52 × (1/0.99 − 1) | 0.21 |

A value's bar is the root of the sum of the squares of its changes, and at least one in the last place that is printed.

### The polymorph's values

| At 300 K | Value | Error bar | The bar covers |
| --- | --- | --- | --- |
| Volume expansion, first order (10⁻⁶/K) | 115.3 | ±12.1 | supercell, mesh and strain; the two theories; the potential against DFT |
| Grüneisen parameter, αBV/Cv | 1.10 | ±0.11 | supercell, mesh and strain; the two theories; the potential against DFT |
| Cp (J/(K mol of atoms)) | 16.70 | ±0.16 | supercell, mesh and strain; the expansion's bar |
| Vibrational entropy (J/(K mol of atoms)) | 22.97 | ±0.13 | supercell, mesh and strain; the potential against DFT |
| Static bulk modulus (GPa) | 20.5 | ±0.2 | supercell, mesh and strain; the potential against DFT |
| Cp (J/(g K)) | 0.603 | ±0.006 | supercell, mesh and strain; the expansion's bar |
| Debye temperature of the hot limit, from the mean square frequency (K) | 1463 | not calculated | nothing |

The linear expansion of S8 at 300 K, to first order and in 10⁻⁶/K, is:

| Run | Along a | Along b | Along c | Least principal value | Middle | Greatest |
| --- | --- | --- | --- | --- | --- | --- |
| Main | 68.3 | 41.2 | 4.9 | −1.9 | 30.3 | 86.9 |
| Repeated with other settings | 82.6 | 22.8 | 7.3 | 1.9 | 20.0 | 91.6 |

As a test, six supercells were drawn from the harmonic phonons' own distribution of displacements, with zero-point motion. This is the rms force that the harmonic constants miss in them, as a share of the whole, at the first of 100, 300 and 600 K where it passes 40%. The test's supercell is smaller than the phonons', and has harmonic constants of its own. A large share need not shift an element's mean frequency much.

| T (K) | All atoms of S8 | H | N | O | Na | Hg |
| --- | --- | --- | --- | --- | --- | --- |
| 100 | 26% | 45% | 21% | 29% | 33% | 26% |
| 300 | 46% | 55% | 29% | 54% | 65% | 46% |

No bar covers anharmonicity beyond the quasi-harmonic level or the functional's error. The test against DFT enters only as overall ratios of the forces in a fixed cell, and strains nothing, so the potential's error can be far over these bars, most of all in the bulk modulus. With the force constants interpolated between the supercell's own wave vectors, S8 has imaginary modes down to 0.24i THz, which are left out of any sum that meets them. At q = (−1/18, −1/18, 1/9) in the conventional cell's reciprocal axes, interpolation gives 0.24i THz, and a supercell that holds that wave vector gives 0.18 THz. So that mode is an artefact of the interpolation. In S8 46% of the rms force at 300 K isn't harmonic, so its values at that temperature and above are rough. For H in S8 45% of the rms force isn't harmonic at 100 K, so that element's motion is rough from there. No separate long-range electric term is added to the phonons, so the splitting of longitudinal from transverse optical modes is missing at Γ and rough near it. Values above room temperature assume that the phase survives.

## Powder patterns and thermal motion of polymorph S8

DFT here is VASP in r²SCAN+rVV10.

The phonons here are calculated in the learned interatomic potential that was used for the structure search.

A powder pattern is how a laboratory would recognise the phase. The lines' places follow from the cell by Bragg's law, λ = 2d sin θ, and their strengths from the structure factor F = Σ f·exp(−2π² g·U·g)·exp(2πi g·r), summed over the atoms. Here g is the reciprocal vector of length 1/d, r an atom's place, U its tensor of mean square displacements, and f its scattering strength. For X-rays f starts at the atomic number and falls with sin θ/λ, and for neutrons it's a fixed length, which doesn't grow with the atomic number. Both come from standard tables for neutral, natural atoms. The wavelength is set to λ = 1.5406 Å (copper Kα₁) throughout.

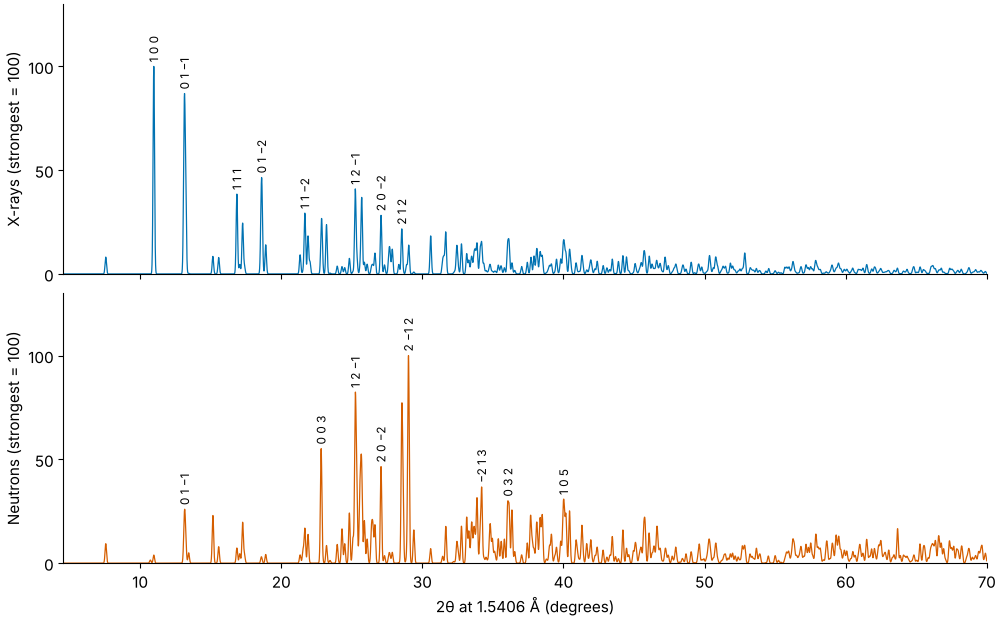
The calculated powder pattern of S8, for X-rays (top) and neutrons (bottom). Lines are given a full width of 0.12°, and some strong peaks are labelled, in the conventional cell of S8, by the reflection that adds the most at their top.

### Polymorph S8

DFT's static cell, in P1, has a = 7.889, b = 8.130 and c = 11.640 Å, with α = 89.3°, β = 88.3° and γ = 89.1°. The thermal strain comes from the learned potential's phonons in twelve strained cells. To first order it is the elastic compliance times Σ E·γ/V, where E is a mode's energy with its zero-point part, γ its Grüneisen tensor and V the volume. At 300 K that gives 2.23%, 1.44% and 0.36% along a, b and c. The cell then has a = 8.065, b = 8.247 and c = 11.682 Å, with α = 89.8°, β = 89.0° and γ = 88.5°, which is 4.1% larger in volume. The fractional coordinates are left as DFT's.

#### Thermal motion

An atom of mass m has U = Σ E·e·e*/(m·ω²), averaged over the mesh's wave vectors and summed over the branches, where E is a mode's energy with its zero-point part and e the atom's part of its eigenvector. These come from the learned potential's harmonic phonons, on a mesh of 8×8×6. A finite mesh misses a little of the longest waves' motion. At 300 K the distinct sites have the following, in Å², with B = 8π²U for the mean.

| Element and Wyckoff letter | x | y | z | Least U | Middle | Greatest | Mean U | B |
| --- | --- | --- | --- | --- | --- | --- | --- | --- |
| H a | 0.2597 | 0.7143 | 0.4218 | 0.0238 | 0.0402 | 0.0744 | 0.0461 | 3.64 |
| H a | 0.4955 | 0.3184 | 0.8863 | 0.0249 | 0.0328 | 0.0403 | 0.0326 | 2.58 |
| N a | 0.8420 | 0.8666 | 0.6154 | 0.0161 | 0.0185 | 0.0257 | 0.0201 | 1.59 |
| N a | 0.1299 | 0.6677 | 0.9463 | 0.0168 | 0.0225 | 0.0255 | 0.0216 | 1.71 |
| N a | 0.8437 | 0.0105 | 0.2171 | 0.0180 | 0.0204 | 0.0271 | 0.0218 | 1.72 |
| N a | 0.3594 | 0.1537 | 0.2253 | 0.0170 | 0.0225 | 0.0314 | 0.0236 | 1.87 |
| N a | 0.5956 | 0.7161 | 0.3327 | 0.0215 | 0.0237 | 0.0258 | 0.0236 | 1.87 |
| N a | 0.6369 | 0.3688 | 0.5566 | 0.0194 | 0.0200 | 0.0228 | 0.0207 | 1.64 |
| N a | 0.1053 | 0.2690 | 0.5715 | 0.0185 | 0.0236 | 0.0295 | 0.0239 | 1.88 |
| N a | 0.3722 | 0.8055 | 0.6300 | 0.0191 | 0.0240 | 0.0321 | 0.0251 | 1.98 |
| N a | 0.9061 | 0.2191 | 0.8373 | 0.0202 | 0.0225 | 0.0251 | 0.0226 | 1.78 |
| N a | 0.4457 | 0.9209 | 0.9830 | 0.0176 | 0.0203 | 0.0237 | 0.0205 | 1.62 |
| N a | 0.6758 | 0.5172 | 0.9690 | 0.0163 | 0.0220 | 0.0255 | 0.0213 | 1.68 |
| N a | 0.0462 | 0.4142 | 0.1863 | 0.0194 | 0.0208 | 0.0254 | 0.0219 | 1.73 |
| O a | 0.6533 | 0.4947 | 0.6159 | 0.0184 | 0.0334 | 0.0421 | 0.0313 | 2.47 |
| O a | 0.0876 | 0.2428 | 0.4634 | 0.0194 | 0.0279 | 0.0394 | 0.0289 | 2.28 |
| O a | 0.9827 | 0.3536 | 0.8516 | 0.0193 | 0.0267 | 0.0411 | 0.0290 | 2.29 |
| O a | 0.4004 | 0.9133 | 0.5566 | 0.0197 | 0.0442 | 0.0887 | 0.0509 | 4.02 |
| O a | 0.2957 | 0.9597 | 0.9654 | 0.0191 | 0.0242 | 0.0432 | 0.0288 | 2.27 |
| O a | 0.7506 | 0.5832 | 0.0479 | 0.0223 | 0.0322 | 0.0594 | 0.0380 | 3.00 |
| O a | 0.7114 | 0.7086 | 0.4021 | 0.0215 | 0.0591 | 0.0674 | 0.0494 | 3.90 |
| O a | 0.0020 | 0.3184 | 0.1056 | 0.0201 | 0.0230 | 0.0399 | 0.0277 | 2.19 |
| O a | 0.0459 | 0.7010 | 0.8605 | 0.0193 | 0.0305 | 0.0517 | 0.0339 | 2.67 |
| O a | 0.9616 | 0.7668 | 0.5934 | 0.0180 | 0.0248 | 0.0395 | 0.0274 | 2.17 |
| O a | 0.2248 | 0.0712 | 0.2240 | 0.0217 | 0.0297 | 0.0460 | 0.0325 | 2.57 |
| O a | 0.8432 | 0.1066 | 0.3033 | 0.0174 | 0.0288 | 0.0480 | 0.0314 | 2.48 |
| O a | 0.9224 | 0.8772 | 0.2216 | 0.0219 | 0.0449 | 0.0770 | 0.0479 | 3.78 |
| O a | 0.4274 | 0.1984 | 0.1317 | 0.0198 | 0.0400 | 0.0441 | 0.0347 | 2.74 |
| O a | 0.7381 | 0.8377 | 0.6949 | 0.0173 | 0.0244 | 0.0609 | 0.0342 | 2.70 |
| O a | 0.2646 | 0.5846 | 0.9395 | 0.0195 | 0.0356 | 0.0402 | 0.0318 | 2.51 |
| O a | 0.3809 | 0.8274 | 0.7337 | 0.0216 | 0.0371 | 0.0601 | 0.0396 | 3.12 |
| O a | 0.1408 | 0.1577 | 0.6379 | 0.0235 | 0.0361 | 0.0640 | 0.0412 | 3.25 |
| O a | 0.5655 | 0.9752 | 0.9240 | 0.0195 | 0.0272 | 0.0421 | 0.0296 | 2.34 |
| O a | 0.7892 | 0.2168 | 0.7687 | 0.0201 | 0.0521 | 0.0574 | 0.0432 | 3.41 |
| O a | 0.1979 | 0.4497 | 0.1944 | 0.0197 | 0.0253 | 0.0512 | 0.0321 | 2.53 |
| O a | 0.6505 | 0.5923 | 0.8762 | 0.0170 | 0.0303 | 0.0446 | 0.0307 | 2.42 |
| O a | 0.7387 | 0.3364 | 0.4765 | 0.0190 | 0.0258 | 0.0599 | 0.0349 | 2.76 |
| O a | 0.5272 | 0.8544 | 0.3108 | 0.0207 | 0.0271 | 0.0438 | 0.0305 | 2.41 |
| O a | 0.9334 | 0.4656 | 0.2524 | 0.0207 | 0.0329 | 0.0453 | 0.0330 | 2.60 |
| O a | 0.5411 | 0.5904 | 0.2850 | 0.0212 | 0.0431 | 0.0512 | 0.0385 | 3.04 |
| O a | 0.0847 | 0.4162 | 0.6017 | 0.0176 | 0.0319 | 0.0485 | 0.0327 | 2.58 |
| O a | 0.5146 | 0.2730 | 0.5786 | 0.0189 | 0.0256 | 0.0342 | 0.0262 | 2.07 |
| O a | 0.3310 | 0.6610 | 0.5936 | 0.0205 | 0.0281 | 0.0442 | 0.0309 | 2.44 |
| O a | 0.9527 | 0.0944 | 0.8921 | 0.0193 | 0.0360 | 0.0426 | 0.0326 | 2.58 |
| O a | 0.6250 | 0.3715 | 0.9835 | 0.0174 | 0.0241 | 0.0788 | 0.0401 | 3.17 |
| O a | 0.4810 | 0.8207 | 0.0645 | 0.0189 | 0.0230 | 0.0437 | 0.0285 | 2.25 |
| O a | 0.1663 | 0.7399 | 0.3717 | 0.0183 | 0.0196 | 0.0229 | 0.0203 | 1.60 |
| O a | 0.3971 | 0.2839 | 0.8399 | 0.0171 | 0.0189 | 0.0229 | 0.0196 | 1.55 |
| O a | 0.4229 | 0.1925 | 0.3169 | 0.0184 | 0.0315 | 0.1054 | 0.0518 | 4.09 |
| O a | 0.8285 | 0.9966 | 0.5562 | 0.0162 | 0.0285 | 0.0397 | 0.0281 | 2.22 |
| O a | 0.7649 | 0.0536 | 0.1310 | 0.0222 | 0.0369 | 0.0675 | 0.0422 | 3.33 |
| O a | 0.0770 | 0.7199 | 0.0430 | 0.0192 | 0.0221 | 0.0418 | 0.0277 | 2.19 |
| Na a | 0.8198 | 0.8551 | 0.9859 | 0.0200 | 0.0345 | 0.0489 | 0.0344 | 2.72 |
| Na a | 0.6093 | 0.0655 | 0.4359 | 0.0176 | 0.0247 | 0.0296 | 0.0239 | 1.89 |
| Na a | 0.6800 | 0.3411 | 0.1873 | 0.0233 | 0.0336 | 0.0461 | 0.0344 | 2.71 |
| Na a | 0.5430 | 0.0724 | 0.7353 | 0.0198 | 0.0230 | 0.0341 | 0.0256 | 2.02 |
| Na a | 0.9492 | 0.5500 | 0.4399 | 0.0208 | 0.0286 | 0.0326 | 0.0273 | 2.16 |
| Na a | 0.8698 | 0.5622 | 0.7358 | 0.0174 | 0.0245 | 0.0310 | 0.0243 | 1.92 |
| Hg a | 0.2097 | 0.2525 | 0.9808 | 0.0178 | 0.0222 | 0.0260 | 0.0220 | 1.74 |
| Hg a | 0.0850 | 0.9817 | 0.4186 | 0.0159 | 0.0256 | 0.0381 | 0.0265 | 2.10 |
| Hg a | 0.2747 | 0.7502 | 0.1935 | 0.0179 | 0.0193 | 0.0241 | 0.0204 | 1.61 |
| Hg a | 0.3550 | 0.4871 | 0.7332 | 0.0187 | 0.0218 | 0.0252 | 0.0219 | 1.73 |

| T (K) | Mean U of H | Mean U of N | Mean U of O | Mean U of Na | Mean U of Hg |
| --- | --- | --- | --- | --- | --- |
| 0 | 0.0176 | 0.0038 | 0.0061 | 0.0055 | 0.0018 |
| 100 | 0.0230 | 0.0085 | 0.0129 | 0.0108 | 0.0077 |
| 200 | 0.0309 | 0.0153 | 0.0232 | 0.0194 | 0.0152 |
| 300 | 0.0394 | 0.0222 | 0.0340 | 0.0283 | 0.0227 |
| 400 | 0.0484 | 0.0293 | 0.0449 | 0.0374 | 0.0303 |
| 600 | 0.0673 | 0.0434 | 0.0669 | 0.0558 | 0.0454 |
| 900 | 0.0968 | 0.0648 | 0.1000 | 0.0834 | 0.0680 |

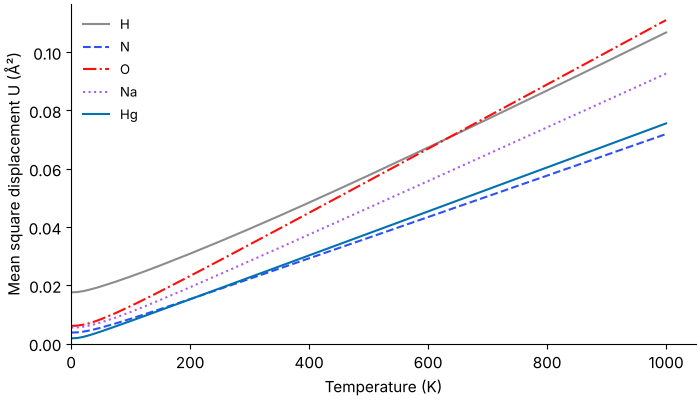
The harmonic mean square displacement along one direction in S8, averaged over directions and over each element's atoms. What remains at 0 K is zero-point motion.

#### The strongest X-ray line, worked through

For 1 0 0, d = 8.0609 Å, so 2θ = 10.97° and sin θ/λ = 0.0620 per Å. Each element's sum is over its atoms in the calculated cell of 62, and holds their phases and thermal factors.

| Element | f (electrons) | Sum, real part | Imaginary part |
| --- | --- | --- | --- |
| H | 0.94 | −1.052 | 1.014 |
| N | 6.66 | 0.164 | −0.983 |
| O | 7.69 | 0.171 | −1.308 |
| Na | 10.39 | −0.103 | −3.720 |
| Hg | 78.36 | 0.339 | 3.232 |

Adding f times each sum gives |F| = 200.8 electrons. The line's strength is |F|² times the number of equivalent reflections, 2, times the Lorentz and polarisation factor (1 + cos²2θ)/(sin²θ·cos θ) = 216.0. Neutrons have the same form without the factor 1 + cos²2θ.

#### Lines

From 2θ = 3.1° to 70°, 535 distinct reflections reach 1% of the strongest for X-rays or for neutrons. These are the 150 strongest. Reflections that overlap are listed apart.

| h k l | d (Å) | 2θ (°) | Equivalents | X-ray F (electrons) | X-ray strength (strongest = 100) | Neutron F (fm) | Neutron strength (strongest = 100) |
| --- | --- | --- | --- | --- | --- | --- | --- |
| 0 0 1 | 11.6800 | 7.56 | 2 | 39.3 | 8.1 | 13.4 | 13.6 |
| 1 0 0 | 8.0609 | 10.97 | 2 | 200.8 | 100.0 | 12.5 | 5.6 |
| 0 1 1 | 6.7473 | 13.11 | 2 | 165.6 | 47.4 | 22.9 | 13.3 |
| 0 1 −1 | 6.7234 | 13.16 | 2 | 156.3 | 41.9 | 30.7 | 23.8 |
| 1 0 1 | 6.6873 | 13.23 | 2 | 139.1 | 32.9 | 23.5 | 13.8 |
| 1 0 −1 | 6.5826 | 13.44 | 2 | 13.2 | 0.3 | 17.3 | 7.2 |
| 1 1 0 | 5.8417 | 15.15 | 2 | 80.3 | 8.3 | 31.2 | 18.6 |
| 0 0 2 | 5.8400 | 15.16 | 2 | 11.5 | 0.2 | 27.8 | 14.7 |
| 1 −1 0 | 5.6885 | 15.57 | 2 | 80.6 | 7.9 | 25.2 | 11.5 |
| 1 1 1 | 5.2561 | 16.85 | 2 | 192.7 | 38.4 | 26.2 | 10.6 |
| 1 1 −1 | 5.1938 | 17.06 | 2 | 67.0 | 4.5 | 20.9 | 6.6 |
| 1 −1 1 | 5.1330 | 17.26 | 2 | 157.1 | 24.3 | 43.8 | 28.3 |
| 0 1 2 | 4.7740 | 18.57 | 2 | 141.0 | 16.9 | 8.9 | 1.0 |
| 1 0 2 | 4.7677 | 18.60 | 2 | 122.6 | 12.7 | 16.1 | 3.3 |
| 0 1 −2 | 4.7570 | 18.64 | 2 | 172.7 | 25.1 | 5.4 | 0.4 |
| 1 0 −2 | 4.6918 | 18.90 | 2 | 130.9 | 14.0 | 22.1 | 6.1 |
| 1 1 2 | 4.1612 | 21.34 | 2 | 120.3 | 9.2 | 24.3 | 5.8 |
| 0 2 0 | 4.1220 | 21.54 | 2 | 40.5 | 1.0 | 30.2 | 8.7 |
| 1 1 −2 | 4.0997 | 21.66 | 2 | 168.8 | 17.6 | 40.6 | 15.6 |
| 1 −1 2 | 4.0940 | 21.69 | 2 | 145.5 | 13.0 | 31.8 | 9.6 |
| −1 1 2 | 4.0561 | 21.90 | 2 | 173.7 | 18.2 | 46.5 | 20.1 |
| 0 0 3 | 3.8933 | 22.82 | 2 | 36.0 | 0.7 | 87.3 | 65.3 |
| 0 2 1 | 3.8917 | 22.83 | 2 | 167.9 | 15.6 | 36.3 | 11.3 |
| 0 2 −1 | 3.8825 | 22.89 | 2 | 163.2 | 14.7 | 30.1 | 7.7 |
| 2 0 1 | 3.8300 | 23.21 | 2 | 210.7 | 23.7 | 38.6 | 12.3 |
| 1 2 0 | 3.7102 | 23.97 | 2 | 87.0 | 3.8 | 41.0 | 13.1 |
| 2 1 0 | 3.6595 | 24.30 | 2 | 85.5 | 3.5 | 56.2 | 24.0 |
| 1 −2 0 | 3.6311 | 24.50 | 2 | 80.1 | 3.1 | 42.6 | 13.6 |
| 2 −1 0 | 3.5835 | 24.83 | 2 | 127.2 | 7.5 | 69.4 | 35.0 |
| 1 2 1 | 3.5476 | 25.08 | 2 | 47.1 | 1.0 | 48.9 | 17.1 |
| 1 0 3 | 3.5292 | 25.21 | 2 | 47.6 | 1.0 | 36.2 | 9.2 |
| 0 1 3 | 3.5256 | 25.24 | 2 | 54.0 | 1.3 | 66.3 | 31.1 |
| 1 2 −1 | 3.5248 | 25.25 | 2 | 290.9 | 37.9 | 96.2 | 65.3 |
| 0 1 −3 | 3.5154 | 25.32 | 2 | 46.5 | 1.0 | 63.7 | 28.4 |
| 2 1 1 | 3.5092 | 25.36 | 2 | 122.7 | 6.7 | 74.0 | 38.3 |
| 1 0 −3 | 3.4829 | 25.56 | 2 | 22.5 | 0.2 | 67.6 | 31.5 |
| 2 1 −1 | 3.4753 | 25.61 | 2 | 105.6 | 4.9 | 51.6 | 18.2 |
| 1 −2 1 | 3.4716 | 25.64 | 2 | 18.5 | 0.1 | 60.0 | 24.7 |
| −1 2 1 | 3.4632 | 25.70 | 2 | 287.8 | 35.7 | 88.7 | 53.6 |
| 2 −1 1 | 3.4388 | 25.89 | 2 | 115.1 | 5.6 | 66.4 | 29.7 |
| −2 1 1 | 3.4131 | 26.09 | 2 | 106.2 | 4.7 | 50.4 | 16.8 |
| 0 2 2 | 3.3737 | 26.40 | 2 | 90.4 | 3.3 | 60.4 | 23.6 |
| 0 2 −2 | 3.3617 | 26.49 | 2 | 96.7 | 3.8 | 60.9 | 23.9 |
| 2 0 2 | 3.3436 | 26.64 | 2 | 158.0 | 10.0 | 64.5 | 26.5 |
| 2 0 −2 | 3.2913 | 27.07 | 2 | 270.2 | 28.2 | 104.5 | 67.5 |
| 1 −1 3 | 3.2269 | 27.62 | 2 | 149.1 | 8.2 | 29.8 | 5.3 |
| 1 1 −3 | 3.2177 | 27.70 | 2 | 162.5 | 9.7 | 28.8 | 4.9 |
| −1 1 3 | 3.1990 | 27.87 | 2 | 180.8 | 11.9 | 35.9 | 7.5 |
| 2 1 2 | 3.1250 | 28.54 | 2 | 249.3 | 21.5 | 133.8 | 100.0 |
| 1 2 −2 | 3.1160 | 28.63 | 2 | 53.5 | 1.0 | 85.2 | 40.3 |
| −1 2 2 | 3.0778 | 28.99 | 2 | 60.5 | 1.2 | 90.0 | 43.9 |
| 2 1 −2 | 3.0775 | 28.99 | 2 | 48.5 | 0.8 | 75.9 | 31.2 |
| 2 −1 2 | 3.0727 | 29.04 | 2 | 193.9 | 12.5 | 126.8 | 86.8 |
| −2 1 2 | 3.0363 | 29.39 | 2 | 53.4 | 0.9 | 66.4 | 23.2 |
| 2 2 0 | 2.9209 | 30.58 | 2 | 118.2 | 4.2 | 37.7 | 7.0 |
| 0 0 4 | 2.9200 | 30.59 | 2 | 218.4 | 14.2 | 25.7 | 3.2 |
| 0 2 3 | 2.8358 | 31.52 | 2 | 158.6 | 7.0 | 6.3 | 0.2 |
| 0 2 −3 | 2.8251 | 31.65 | 2 | 159.2 | 7.0 | 7.3 | 0.2 |
| 2 2 −1 | 2.8237 | 31.66 | 2 | 196.1 | 10.6 | 65.5 | 19.7 |
| −2 2 1 | 2.7576 | 32.44 | 2 | 178.1 | 8.3 | 51.3 | 11.5 |
| 1 0 −4 | 2.7307 | 32.77 | 2 | 237.5 | 14.5 | 77.4 | 25.8 |
| 1 2 3 | 2.7010 | 33.14 | 2 | 196.9 | 9.7 | 87.0 | 31.9 |
| 2 1 3 | 2.6894 | 33.29 | 2 | 156.9 | 6.1 | 66.2 | 18.3 |
| 0 3 1 | 2.6772 | 33.44 | 2 | 118.6 | 3.5 | 45.2 | 8.5 |
| 0 3 −1 | 2.6727 | 33.50 | 2 | 139.0 | 4.7 | 65.3 | 17.6 |
| 1 2 −3 | 2.6711 | 33.52 | 2 | 90.7 | 2.0 | 41.4 | 7.1 |
| 1 −2 3 | 2.6611 | 33.65 | 2 | 180.3 | 7.9 | 73.3 | 22.0 |
| 2 −1 3 | 2.6544 | 33.74 | 2 | 189.8 | 8.7 | 54.1 | 11.9 |
| 2 1 −3 | 2.6442 | 33.87 | 2 | 240.4 | 13.8 | 103.9 | 43.7 |
| 3 0 1 | 2.6283 | 34.09 | 2 | 159.4 | 6.0 | 59.9 | 14.4 |
| −2 1 3 | 2.6193 | 34.21 | 2 | 233.0 | 12.7 | 110.2 | 48.3 |
| 1 −3 0 | 2.5802 | 34.74 | 2 | 98.6 | 2.2 | 45.6 | 8.0 |
| 3 1 0 | 2.5750 | 34.81 | 2 | 126.8 | 3.6 | 78.9 | 24.0 |
| 1 3 1 | 2.5637 | 34.97 | 2 | 58.0 | 0.7 | 56.5 | 12.2 |
| 1 3 −1 | 2.5538 | 35.11 | 2 | 71.3 | 1.1 | 44.4 | 7.5 |
| 3 −1 0 | 2.5349 | 35.38 | 2 | 139.9 | 4.3 | 67.5 | 17.0 |
| 1 −3 1 | 2.5204 | 35.59 | 2 | 88.0 | 1.7 | 57.6 | 12.3 |
| 3 1 −1 | 2.5055 | 35.81 | 2 | 119.2 | 3.0 | 67.8 | 16.8 |
| 0 3 2 | 2.4901 | 36.04 | 2 | 248.5 | 12.9 | 102.1 | 37.7 |
| 0 3 −2 | 2.4829 | 36.15 | 2 | 232.8 | 11.2 | 98.1 | 34.6 |
| −3 1 1 | 2.4697 | 36.35 | 2 | 161.7 | 5.4 | 102.3 | 37.2 |
| 3 0 2 | 2.4568 | 36.55 | 2 | 91.4 | 1.7 | 47.9 | 8.1 |
| 1 3 2 | 2.4005 | 37.43 | 2 | 170.9 | 5.6 | 64.6 | 14.1 |
| 0 2 4 | 2.3870 | 37.65 | 2 | 53.3 | 0.5 | 84.6 | 23.9 |
| 1 3 −2 | 2.3842 | 37.70 | 2 | 190.0 | 6.8 | 52.2 | 9.1 |
| 0 2 −4 | 2.3785 | 37.79 | 2 | 24.2 | 0.1 | 62.7 | 13.0 |
| 3 1 2 | 2.3713 | 37.91 | 2 | 214.8 | 8.6 | 53.3 | 9.4 |
| 1 −3 2 | 2.3617 | 38.07 | 2 | 165.3 | 5.1 | 65.9 | 14.2 |
| −1 3 2 | 2.3585 | 38.13 | 2 | 217.3 | 8.7 | 75.0 | 18.3 |
| 2 0 −4 | 2.3459 | 38.34 | 2 | 228.9 | 9.5 | 95.1 | 29.2 |
| 3 1 −2 | 2.3412 | 38.42 | 2 | 135.5 | 3.3 | 45.6 | 6.7 |
| 3 −1 2 | 2.3380 | 38.47 | 2 | 107.0 | 2.1 | 53.8 | 9.3 |
| 0 0 5 | 2.3360 | 38.51 | 2 | 182.0 | 6.0 | 85.9 | 23.6 |
| 2 −2 3 | 2.3069 | 39.01 | 2 | 90.9 | 1.4 | 46.6 | 6.8 |
| 2 3 0 | 2.2991 | 39.15 | 2 | 150.3 | 3.9 | 76.3 | 18.1 |
| 2 1 −4 | 2.2638 | 39.79 | 2 | 171.5 | 4.9 | 56.1 | 9.5 |
| 2 3 1 | 2.2613 | 39.83 | 2 | 132.2 | 2.9 | 49.0 | 7.2 |
| 1 0 5 | 2.2539 | 39.97 | 2 | 254.3 | 10.7 | 97.7 | 28.6 |
| 2 3 −1 | 2.2504 | 40.03 | 2 | 120.2 | 2.4 | 61.3 | 11.2 |
| 0 3 3 | 2.2491 | 40.06 | 2 | 123.0 | 2.5 | 49.7 | 7.4 |
| −2 1 4 | 2.2490 | 40.06 | 2 | 178.2 | 5.2 | 64.2 | 12.3 |
| 3 2 1 | 2.2436 | 40.16 | 2 | 117.8 | 2.3 | 50.5 | 7.6 |
| 2 −3 0 | 2.2429 | 40.17 | 2 | 169.5 | 4.7 | 82.9 | 20.4 |
| 3 2 −1 | 2.2298 | 40.42 | 2 | 133.7 | 2.9 | 55.7 | 9.1 |
| 3 0 3 | 2.2291 | 40.43 | 2 | 229.4 | 8.5 | 96.4 | 27.3 |
| 2 −3 1 | 2.2053 | 40.89 | 2 | 182.0 | 5.2 | 72.5 | 15.1 |
| −2 3 1 | 2.2001 | 40.99 | 2 | 73.3 | 0.8 | 49.0 | 6.9 |
| 1 3 3 | 2.1843 | 41.30 | 2 | 227.1 | 8.0 | 93.4 | 24.7 |
| 1 −1 5 | 2.1680 | 41.62 | 2 | 72.9 | 0.8 | 56.3 | 8.8 |
| 1 −3 3 | 2.1526 | 41.94 | 2 | 172.0 | 4.4 | 71.6 | 14.1 |
| 3 1 −3 | 2.1308 | 42.39 | 2 | 162.3 | 3.8 | 53.2 | 7.6 |
| 2 2 4 | 2.0806 | 43.46 | 2 | 227.5 | 7.1 | 84.7 | 18.5 |
| 2 −2 4 | 2.0470 | 44.21 | 2 | 256.7 | 8.7 | 96.1 | 23.2 |
| 2 0 5 | 2.0360 | 44.46 | 2 | 228.9 | 6.9 | 40.2 | 4.0 |
| 4 0 0 | 2.0152 | 44.94 | 2 | 61.0 | 0.5 | 58.0 | 8.2 |
| 1 4 0 | 2.0096 | 45.08 | 2 | 196.1 | 4.9 | 67.7 | 11.1 |
| 2 0 −5 | 2.0064 | 45.15 | 2 | 25.2 | 0.1 | 54.3 | 7.1 |
| 2 1 5 | 1.9844 | 45.68 | 2 | 62.9 | 0.5 | 67.1 | 10.7 |
| 1 −4 0 | 1.9842 | 45.69 | 2 | 218.8 | 5.9 | 57.4 | 7.8 |
| 4 0 −1 | 1.9803 | 45.78 | 2 | 207.3 | 5.3 | 91.2 | 19.6 |
| 2 −1 5 | 1.9690 | 46.06 | 2 | 106.2 | 1.4 | 68.5 | 10.9 |
| 4 1 1 | 1.9478 | 46.59 | 2 | 130.1 | 2.0 | 61.3 | 8.6 |
| −2 1 5 | 1.9451 | 46.66 | 2 | 68.7 | 0.6 | 66.5 | 10.1 |
| 4 −1 1 | 1.9241 | 47.20 | 2 | 221.5 | 5.6 | 55.8 | 7.0 |
| 2 4 1 | 1.8353 | 49.63 | 2 | 145.0 | 2.1 | 75.8 | 11.8 |
| 2 2 −5 | 1.8112 | 50.34 | 2 | 224.6 | 5.0 | 64.2 | 8.3 |
| 3 −3 2 | 1.8084 | 50.42 | 2 | 171.4 | 2.9 | 58.2 | 6.8 |
| 2 −4 1 | 1.7952 | 50.82 | 2 | 154.0 | 2.3 | 58.8 | 6.8 |
| 0 1 −7 | 1.6342 | 56.25 | 2 | 153.6 | 1.8 | 74.4 | 9.3 |
| 3 2 −5 | 1.6180 | 56.86 | 2 | 175.3 | 2.3 | 69.0 | 7.9 |
| 1 5 1 | 1.6100 | 57.17 | 2 | 184.8 | 2.5 | 68.3 | 7.6 |
| 3 −4 1 | 1.6011 | 57.52 | 2 | 124.8 | 1.1 | 64.8 | 6.8 |
| 1 −5 1 | 1.5919 | 57.88 | 2 | 184.4 | 2.4 | 71.1 | 8.1 |
| −3 3 4 | 1.5836 | 58.21 | 2 | 151.7 | 1.6 | 71.1 | 8.0 |
| 2 4 4 | 1.5738 | 58.61 | 2 | 99.6 | 0.7 | 68.7 | 7.4 |
| 5 1 −1 | 1.5720 | 58.68 | 2 | 70.7 | 0.3 | 85.8 | 11.6 |
| 5 −1 1 | 1.5635 | 59.03 | 2 | 146.6 | 1.5 | 67.4 | 7.1 |
| −5 1 1 | 1.5570 | 59.30 | 2 | 86.8 | 0.5 | 84.3 | 11.0 |
| −1 3 6 | 1.5526 | 59.49 | 2 | 168.5 | 1.9 | 76.2 | 8.9 |
| 4 −3 2 | 1.5520 | 59.52 | 2 | 154.7 | 1.6 | 68.0 | 7.1 |
| 4 3 −3 | 1.5075 | 61.46 | 2 | 131.5 | 1.1 | 67.5 | 6.7 |
| −3 4 3 | 1.4878 | 62.36 | 2 | 93.5 | 0.5 | 68.3 | 6.7 |
| 0 0 8 | 1.4600 | 63.69 | 2 | 96.0 | 0.5 | 100.3 | 14.0 |
| 0 3 7 | 1.4286 | 65.26 | 2 | 157.9 | 1.4 | 82.5 | 9.1 |
| 3 −1 7 | 1.4033 | 66.59 | 2 | 100.3 | 0.5 | 80.6 | 8.5 |
| 4 1 6 | 1.3968 | 66.94 | 2 | 119.4 | 0.7 | 85.6 | 9.5 |
| 3 1 −7 | 1.3893 | 67.34 | 2 | 132.4 | 0.9 | 73.1 | 6.9 |
| −5 2 3 | 1.3835 | 67.67 | 2 | 112.0 | 0.6 | 84.6 | 9.1 |
| 5 3 2 | 1.3730 | 68.25 | 2 | 79.4 | 0.3 | 74.0 | 6.9 |
| 1 −6 0 | 1.3486 | 69.67 | 2 | 77.7 | 0.3 | 85.8 | 9.0 |

### Limits

As a test, six supercells were drawn from the harmonic phonons' own distribution of displacements, with zero-point motion. This is the rms force that the harmonic constants miss in them, as a share of the whole, at the first of 100, 300 and 600 K where it passes 40%. The test's supercell is smaller than the phonons', and has harmonic constants of its own. A large share need not shift an element's mean frequency much.

| T (K) | All atoms of S8 | H | N | O | Na | Hg |
| --- | --- | --- | --- | --- | --- | --- |
| 100 | 26% | 45% | 21% | 29% | 33% | 26% |
| 300 | 46% | 55% | 29% | 54% | 65% | 46% |

Texture, absorption, anomalous scattering and diffuse scattering are left out. Neutrons are strongly absorbed by natural Hg, and that absorption is left out. With the force constants interpolated between the supercell's own wave vectors, S8 has imaginary modes down to 0.24i THz, which are left out of any sum that meets them. At q = (−1/18, −1/18, 1/9) in the conventional cell's reciprocal axes, interpolation gives 0.24i THz, and a supercell that holds that wave vector gives 0.18 THz. So that mode is an artefact of the interpolation. In S8 46% of the rms force at 300 K isn't harmonic, so its values at that temperature and above are rough. For H in S8 45% of the rms force isn't harmonic at 100 K, so that element's motion is rough from there. No separate long-range electric term is added to the phonons, so the splitting of longitudinal from transverse optical modes is missing at Γ and rough near it. Ordinary hydrogen gives neutrons a large incoherent background, and the deuteride's strengths would differ.

## Local structure and the atoms' vibrations of polymorph S8

The phonons here are calculated in the learned interatomic potential that was used for the structure search.

Total scattering and X-ray absorption fine structure see distances between atoms, blurred by vibration. Neighbours tend to move together, so the blur is less than their separate motions would give. For two atoms joined by the unit vector d, the mean square relative displacement is σ² = d·U₁·d + d·U₂·d − 2⟨(d·u₁)(d·u₂)⟩, where U is an atom's own mean square displacement and the last term is summed over all the phonons with their phases.

### Polymorph S8

The phonons are the learned potential's, from a supercell of 3038 atoms and a mesh of 8×8×6 wave vectors. Distances are those of its static structure, with no thermal expansion.

#### Near contacts

Each row is a set of contacts that symmetry makes equal, in the first shell of its two elements. Two elements are listed if their shortest distance is within 1.25 times the larger of their nearest-neighbour distances. A shell ends at the widest gap in their distances that begins within 1.35 times the shortest. σ² is in Å². The last column is the share of the two atoms' separate motion at 300 K that their moving together removes.

| Pair | Length (Å) | In the primitive cell | σ² at 20 K | σ² at 100 K | σ² at 200 K | σ² at 300 K | σ² at 450 K | σ² at 600 K | Correlation |
| --- | --- | --- | --- | --- | --- | --- | --- | --- | --- |
| H–O | 0.970 | 1 | 0.0048 | 0.0048 | 0.0048 | 0.0048 | 0.0048 | 0.0048 | 89% |
| H–O | 0.998 | 1 | 0.0057 | 0.0057 | 0.0058 | 0.0058 | 0.0058 | 0.0058 | 88% |
| Na–H | 2.719 | 1 | 0.0211 | 0.0231 | 0.0280 | 0.0338 | 0.0435 | 0.0541 | 44% |
| Na–H | 2.870 | 1 | 0.0287 | 0.0315 | 0.0393 | 0.0493 | 0.0661 | 0.0840 | 48% |
| Hg–H | 2.490 | 1 | 0.0121 | 0.0124 | 0.0130 | 0.0137 | 0.0153 | 0.0172 | 74% |
| Hg–H | 2.526 | 1 | 0.0134 | 0.0142 | 0.0156 | 0.0172 | 0.0202 | 0.0236 | 65% |
| Hg–H | 2.533 | 1 | 0.0151 | 0.0154 | 0.0162 | 0.0174 | 0.0200 | 0.0232 | 72% |
| Hg–H | 2.616 | 1 | 0.0165 | 0.0171 | 0.0185 | 0.0205 | 0.0244 | 0.0291 | 64% |
| N–O | 1.218 | 1 | 0.0016 | 0.0016 | 0.0016 | 0.0016 | 0.0016 | 0.0017 | 97% |
| N–O | 1.224 | 1 | 0.0016 | 0.0016 | 0.0016 | 0.0016 | 0.0017 | 0.0017 | 97% |
| N–O | 1.229 | 1 | 0.0016 | 0.0016 | 0.0016 | 0.0016 | 0.0017 | 0.0017 | 97% |
| N–O | 1.230 | 1 | 0.0016 | 0.0016 | 0.0016 | 0.0016 | 0.0017 | 0.0018 | 96% |
| N–O | 1.232 | 1 | 0.0016 | 0.0016 | 0.0016 | 0.0016 | 0.0017 | 0.0018 | 96% |
| N–O | 1.233 | 1 | 0.0016 | 0.0016 | 0.0016 | 0.0017 | 0.0017 | 0.0018 | 96% |
| N–O | 1.234 | 1 | 0.0016 | 0.0016 | 0.0016 | 0.0017 | 0.0017 | 0.0018 | 96% |
| N–O | 1.234 | 1 | 0.0016 | 0.0016 | 0.0016 | 0.0016 | 0.0017 | 0.0018 | 96% |
| N–O | 1.235 | 1 | 0.0016 | 0.0016 | 0.0016 | 0.0016 | 0.0017 | 0.0018 | 97% |
| N–O | 1.235 | 1 | 0.0016 | 0.0016 | 0.0016 | 0.0016 | 0.0017 | 0.0018 | 96% |
| N–O | 1.236 | 1 | 0.0016 | 0.0016 | 0.0016 | 0.0016 | 0.0017 | 0.0018 | 96% |
| N–O | 1.237 | 1 | 0.0016 | 0.0016 | 0.0016 | 0.0017 | 0.0017 | 0.0018 | 95% |
| N–O | 1.237 | 1 | 0.0016 | 0.0016 | 0.0016 | 0.0017 | 0.0017 | 0.0018 | 96% |
| N–O | 1.237 | 1 | 0.0017 | 0.0017 | 0.0017 | 0.0017 | 0.0018 | 0.0019 | 96% |
| N–O | 1.238 | 1 | 0.0017 | 0.0017 | 0.0017 | 0.0017 | 0.0018 | 0.0019 | 96% |
| N–O | 1.240 | 1 | 0.0017 | 0.0017 | 0.0017 | 0.0017 | 0.0018 | 0.0019 | 97% |
| N–O | 1.248 | 1 | 0.0017 | 0.0017 | 0.0017 | 0.0017 | 0.0018 | 0.0019 | 96% |
| N–O | 1.249 | 1 | 0.0017 | 0.0017 | 0.0018 | 0.0018 | 0.0019 | 0.0020 | 96% |
| N–O | 1.251 | 1 | 0.0017 | 0.0017 | 0.0018 | 0.0018 | 0.0019 | 0.0021 | 97% |
| N–O | 1.251 | 1 | 0.0017 | 0.0017 | 0.0017 | 0.0017 | 0.0018 | 0.0019 | 96% |
| N–O | 1.252 | 1 | 0.0017 | 0.0017 | 0.0017 | 0.0018 | 0.0019 | 0.0020 | 95% |
| N–O | 1.253 | 1 | 0.0017 | 0.0018 | 0.0018 | 0.0019 | 0.0020 | 0.0022 | 96% |
| N–O | 1.254 | 1 | 0.0017 | 0.0017 | 0.0017 | 0.0018 | 0.0018 | 0.0020 | 95% |
| N–O | 1.259 | 1 | 0.0018 | 0.0018 | 0.0018 | 0.0018 | 0.0019 | 0.0021 | 94% |
| N–O | 1.259 | 1 | 0.0018 | 0.0018 | 0.0019 | 0.0019 | 0.0021 | 0.0022 | 96% |
| N–O | 1.261 | 1 | 0.0018 | 0.0018 | 0.0018 | 0.0018 | 0.0019 | 0.0021 | 96% |
| N–O | 1.262 | 1 | 0.0017 | 0.0018 | 0.0018 | 0.0018 | 0.0019 | 0.0020 | 95% |
| N–O | 1.263 | 1 | 0.0018 | 0.0018 | 0.0019 | 0.0019 | 0.0020 | 0.0022 | 96% |
| N–O | 1.263 | 1 | 0.0018 | 0.0018 | 0.0019 | 0.0019 | 0.0020 | 0.0022 | 97% |
| N–O | 1.265 | 1 | 0.0018 | 0.0018 | 0.0018 | 0.0019 | 0.0020 | 0.0021 | 96% |
| N–O | 1.267 | 1 | 0.0018 | 0.0018 | 0.0018 | 0.0018 | 0.0019 | 0.0021 | 95% |
| N–O | 1.276 | 1 | 0.0018 | 0.0019 | 0.0019 | 0.0019 | 0.0020 | 0.0022 | 95% |
| N–O | 1.277 | 1 | 0.0019 | 0.0019 | 0.0019 | 0.0020 | 0.0021 | 0.0023 | 95% |
| N–O | 1.284 | 1 | 0.0019 | 0.0019 | 0.0019 | 0.0020 | 0.0021 | 0.0023 | 95% |
| N–O | 1.289 | 1 | 0.0019 | 0.0019 | 0.0020 | 0.0020 | 0.0021 | 0.0023 | 96% |
| N–O | 1.304 | 1 | 0.0020 | 0.0020 | 0.0020 | 0.0021 | 0.0022 | 0.0024 | 96% |
| Na–N | 2.842 | 1 | 0.0057 | 0.0069 | 0.0102 | 0.0139 | 0.0199 | 0.0261 | 63% |
| Na–N | 2.865 | 1 | 0.0059 | 0.0071 | 0.0105 | 0.0144 | 0.0207 | 0.0271 | 66% |
| Na–N | 2.915 | 1 | 0.0080 | 0.0132 | 0.0225 | 0.0324 | 0.0476 | 0.0630 | 49% |
| Na–N | 2.918 | 1 | 0.0065 | 0.0093 | 0.0149 | 0.0210 | 0.0305 | 0.0402 | 55% |
| Na–N | 2.931 | 1 | 0.0074 | 0.0110 | 0.0180 | 0.0258 | 0.0377 | 0.0497 | 51% |
| Na–N | 2.983 | 1 | 0.0075 | 0.0129 | 0.0220 | 0.0317 | 0.0466 | 0.0616 | 38% |
| Na–N | 2.995 | 1 | 0.0066 | 0.0087 | 0.0136 | 0.0192 | 0.0278 | 0.0365 | 62% |
| Na–N | 3.011 | 1 | 0.0078 | 0.0114 | 0.0189 | 0.0271 | 0.0396 | 0.0523 | 59% |
| Na–N | 3.014 | 1 | 0.0085 | 0.0155 | 0.0271 | 0.0394 | 0.0581 | 0.0770 | 34% |
| Na–N | 3.037 | 1 | 0.0068 | 0.0095 | 0.0153 | 0.0216 | 0.0314 | 0.0414 | 62% |
| Na–N | 3.061 | 1 | 0.0064 | 0.0089 | 0.0140 | 0.0198 | 0.0287 | 0.0377 | 59% |
| Na–N | 3.094 | 1 | 0.0069 | 0.0102 | 0.0166 | 0.0237 | 0.0345 | 0.0455 | 48% |
| Na–N | 3.095 | 1 | 0.0067 | 0.0088 | 0.0136 | 0.0191 | 0.0276 | 0.0363 | 55% |
| Na–N | 3.100 | 1 | 0.0073 | 0.0111 | 0.0184 | 0.0263 | 0.0385 | 0.0508 | 50% |
| Na–N | 3.175 | 1 | 0.0070 | 0.0103 | 0.0168 | 0.0239 | 0.0348 | 0.0459 | 51% |
| Na–N | 3.182 | 1 | 0.0074 | 0.0101 | 0.0161 | 0.0227 | 0.0330 | 0.0435 | 47% |
| Na–N | 3.187 | 1 | 0.0066 | 0.0091 | 0.0145 | 0.0205 | 0.0297 | 0.0391 | 51% |
| Na–N | 3.224 | 1 | 0.0064 | 0.0085 | 0.0133 | 0.0186 | 0.0269 | 0.0353 | 59% |
| Na–N | 3.240 | 1 | 0.0062 | 0.0081 | 0.0123 | 0.0171 | 0.0247 | 0.0324 | 55% |
| Na–N | 3.249 | 1 | 0.0084 | 0.0131 | 0.0222 | 0.0320 | 0.0470 | 0.0621 | 34% |
| Na–N | 3.263 | 1 | 0.0082 | 0.0124 | 0.0209 | 0.0300 | 0.0441 | 0.0583 | 36% |
| Na–N | 3.271 | 1 | 0.0071 | 0.0098 | 0.0155 | 0.0219 | 0.0319 | 0.0420 | 48% |
| Na–N | 3.272 | 1 | 0.0066 | 0.0087 | 0.0135 | 0.0189 | 0.0274 | 0.0360 | 56% |
| Na–N | 3.283 | 1 | 0.0058 | 0.0075 | 0.0114 | 0.0158 | 0.0227 | 0.0297 | 57% |
| Na–N | 3.386 | 1 | 0.0065 | 0.0088 | 0.0139 | 0.0195 | 0.0282 | 0.0371 | 51% |
| Na–N | 3.409 | 1 | 0.0083 | 0.0127 | 0.0212 | 0.0305 | 0.0447 | 0.0591 | 38% |
| Na–N | 3.417 | 1 | 0.0067 | 0.0091 | 0.0144 | 0.0203 | 0.0294 | 0.0388 | 60% |
| Na–N | 3.430 | 1 | 0.0068 | 0.0096 | 0.0154 | 0.0217 | 0.0316 | 0.0417 | 58% |
| Na–N | 3.460 | 1 | 0.0091 | 0.0155 | 0.0271 | 0.0392 | 0.0579 | 0.0766 | 36% |
| Na–N | 3.460 | 1 | 0.0085 | 0.0139 | 0.0238 | 0.0343 | 0.0505 | 0.0668 | 39% |
| Na–N | 3.630 | 1 | 0.0098 | 0.0176 | 0.0311 | 0.0452 | 0.0668 | 0.0886 | 16% |
| Na–N | 3.644 | 1 | 0.0087 | 0.0140 | 0.0240 | 0.0347 | 0.0510 | 0.0675 | 26% |
| Na–O | 2.286 | 1 | 0.0061 | 0.0069 | 0.0096 | 0.0130 | 0.0184 | 0.0240 | 67% |
| Na–O | 2.319 | 1 | 0.0061 | 0.0069 | 0.0095 | 0.0129 | 0.0182 | 0.0238 | 71% |
| Na–O | 2.324 | 1 | 0.0064 | 0.0073 | 0.0103 | 0.0139 | 0.0198 | 0.0259 | 68% |
| Na–O | 2.330 | 1 | 0.0067 | 0.0081 | 0.0121 | 0.0167 | 0.0241 | 0.0316 | 70% |
| Na–O | 2.330 | 1 | 0.0063 | 0.0072 | 0.0102 | 0.0138 | 0.0196 | 0.0256 | 68% |
| Na–O | 2.335 | 1 | 0.0067 | 0.0081 | 0.0121 | 0.0168 | 0.0242 | 0.0318 | 70% |
| Na–O | 2.338 | 1 | 0.0068 | 0.0078 | 0.0112 | 0.0153 | 0.0219 | 0.0287 | 66% |
| Na–O | 2.346 | 1 | 0.0061 | 0.0069 | 0.0096 | 0.0129 | 0.0183 | 0.0239 | 70% |
| Na–O | 2.366 | 1 | 0.0066 | 0.0076 | 0.0108 | 0.0148 | 0.0211 | 0.0276 | 68% |
| Na–O | 2.367 | 1 | 0.0065 | 0.0077 | 0.0110 | 0.0149 | 0.0214 | 0.0279 | 72% |
| Na–O | 2.367 | 1 | 0.0080 | 0.0092 | 0.0134 | 0.0185 | 0.0267 | 0.0350 | 65% |
| Na–O | 2.370 | 1 | 0.0069 | 0.0080 | 0.0115 | 0.0158 | 0.0226 | 0.0297 | 75% |
| Na–O | 2.370 | 1 | 0.0073 | 0.0090 | 0.0135 | 0.0188 | 0.0271 | 0.0357 | 56% |
| Na–O | 2.383 | 1 | 0.0068 | 0.0079 | 0.0113 | 0.0154 | 0.0220 | 0.0288 | 68% |
| Na–O | 2.397 | 1 | 0.0075 | 0.0092 | 0.0138 | 0.0192 | 0.0276 | 0.0363 | 68% |
| Na–O | 2.404 | 1 | 0.0067 | 0.0081 | 0.0119 | 0.0163 | 0.0233 | 0.0306 | 64% |
| Na–O | 2.408 | 1 | 0.0071 | 0.0085 | 0.0125 | 0.0173 | 0.0248 | 0.0326 | 71% |
| Na–O | 2.418 | 1 | 0.0083 | 0.0113 | 0.0179 | 0.0254 | 0.0370 | 0.0487 | 72% |
| Na–O | 2.428 | 1 | 0.0074 | 0.0091 | 0.0135 | 0.0187 | 0.0269 | 0.0353 | 56% |
| Na–O | 2.430 | 1 | 0.0077 | 0.0094 | 0.0141 | 0.0196 | 0.0283 | 0.0372 | 59% |
| Na–O | 2.439 | 1 | 0.0092 | 0.0113 | 0.0174 | 0.0244 | 0.0355 | 0.0468 | 54% |
| Na–O | 2.449 | 1 | 0.0079 | 0.0097 | 0.0147 | 0.0204 | 0.0296 | 0.0389 | 63% |
| Na–O | 2.453 | 1 | 0.0077 | 0.0098 | 0.0150 | 0.0209 | 0.0303 | 0.0399 | 60% |
| Na–O | 2.455 | 1 | 0.0080 | 0.0099 | 0.0150 | 0.0209 | 0.0302 | 0.0397 | 58% |
| Na–O | 2.455 | 1 | 0.0091 | 0.0115 | 0.0180 | 0.0255 | 0.0371 | 0.0489 | 49% |
| Na–O | 2.473 | 1 | 0.0088 | 0.0126 | 0.0207 | 0.0296 | 0.0433 | 0.0572 | 50% |
| Na–O | 2.475 | 1 | 0.0089 | 0.0120 | 0.0192 | 0.0273 | 0.0399 | 0.0526 | 70% |
| Na–O | 2.496 | 1 | 0.0089 | 0.0119 | 0.0190 | 0.0270 | 0.0394 | 0.0520 | 49% |
| Na–O | 2.502 | 1 | 0.0087 | 0.0113 | 0.0174 | 0.0245 | 0.0357 | 0.0470 | 52% |
| Na–O | 2.503 | 1 | 0.0088 | 0.0118 | 0.0188 | 0.0267 | 0.0390 | 0.0515 | 45% |
| Na–O | 2.505 | 1 | 0.0100 | 0.0153 | 0.0258 | 0.0373 | 0.0548 | 0.0726 | 48% |
| Na–O | 2.512 | 1 | 0.0090 | 0.0119 | 0.0190 | 0.0269 | 0.0393 | 0.0519 | 51% |
| Na–O | 2.519 | 1 | 0.0092 | 0.0126 | 0.0204 | 0.0290 | 0.0425 | 0.0561 | 43% |
| Na–O | 2.541 | 1 | 0.0109 | 0.0161 | 0.0271 | 0.0391 | 0.0575 | 0.0762 | 31% |
| Na–O | 2.560 | 1 | 0.0102 | 0.0163 | 0.0280 | 0.0406 | 0.0599 | 0.0793 | 27% |
| Na–O | 2.636 | 1 | 0.0122 | 0.0215 | 0.0379 | 0.0552 | 0.0817 | 0.1084 | 32% |
| Na–O | 2.644 | 1 | 0.0126 | 0.0231 | 0.0413 | 0.0604 | 0.0895 | 0.1188 | 9% |
| Na–O | 2.685 | 1 | 0.0138 | 0.0274 | 0.0498 | 0.0731 | 0.1086 | 0.1443 | 8% |
| Na–O | 2.690 | 1 | 0.0194 | 0.0474 | 0.0896 | 0.1329 | 0.1982 | 0.2637 | −19% |
| Na–O | 2.693 | 1 | 0.0093 | 0.0150 | 0.0253 | 0.0364 | 0.0536 | 0.0709 | 36% |
| Na–O | 2.763 | 1 | 0.0147 | 0.0310 | 0.0569 | 0.0838 | 0.1246 | 0.1656 | 0% |
| Na–O | 2.792 | 1 | 0.0197 | 0.0480 | 0.0907 | 0.1345 | 0.2006 | 0.2670 | 5% |
| Na–O | 2.834 | 1 | 0.0103 | 0.0186 | 0.0327 | 0.0475 | 0.0702 | 0.0930 | 28% |
| Na–O | 2.926 | 1 | 0.0099 | 0.0174 | 0.0302 | 0.0438 | 0.0646 | 0.0856 | 24% |
| Na–O | 2.936 | 1 | 0.0169 | 0.0385 | 0.0719 | 0.1062 | 0.1582 | 0.2104 | 2% |
| Na–O | 3.039 | 1 | 0.0141 | 0.0269 | 0.0488 | 0.0716 | 0.1063 | 0.1412 | 9% |
| Na–O | 3.086 | 1 | 0.0150 | 0.0303 | 0.0554 | 0.0815 | 0.1211 | 0.1609 | −2% |
| Hg–O | 2.062 | 1 | 0.0023 | 0.0025 | 0.0029 | 0.0035 | 0.0046 | 0.0058 | 91% |
| Hg–O | 2.104 | 1 | 0.0026 | 0.0028 | 0.0036 | 0.0046 | 0.0062 | 0.0080 | 90% |
| Hg–O | 2.115 | 1 | 0.0026 | 0.0028 | 0.0033 | 0.0040 | 0.0054 | 0.0068 | 89% |
| Hg–O | 2.161 | 1 | 0.0029 | 0.0033 | 0.0043 | 0.0056 | 0.0077 | 0.0099 | 86% |
| Hg–O | 2.178 | 1 | 0.0030 | 0.0035 | 0.0049 | 0.0065 | 0.0091 | 0.0118 | 84% |
| Hg–O | 2.183 | 1 | 0.0030 | 0.0034 | 0.0043 | 0.0056 | 0.0077 | 0.0099 | 85% |
| Hg–O | 2.185 | 1 | 0.0029 | 0.0035 | 0.0049 | 0.0065 | 0.0091 | 0.0117 | 84% |
| Hg–O | 2.212 | 1 | 0.0031 | 0.0039 | 0.0055 | 0.0075 | 0.0106 | 0.0138 | 82% |

Where a shell is narrow, a measurement sees its thermal σ² and the static variance of its lengths added together. By kind, and split at any gap of over 0.2 Å, these are:

| Pair | Contacts in the primitive cell | Mean length (Å) | Static variance (Å²) | Thermal σ² at 20 K (Å²) | At 300 K | Range of lengths (Å) | Range of σ² at 300 K |
| --- | --- | --- | --- | --- | --- | --- | --- |
| H–O | 2 | 0.984 | 0.0002 | 0.0053 | 0.0053 | 0.970 to 0.998 | 0.0048 to 0.0058 |
| Na–H | 2 | 2.795 | 0.0057 | 0.0249 | 0.0415 | 2.719 to 2.870 | 0.0338 to 0.0493 |
| Hg–H | 4 | 2.541 | 0.0021 | 0.0143 | 0.0172 | 2.490 to 2.616 | 0.0137 to 0.0205 |
| N–O | 36 | 1.250 | 0.0004 | 0.0017 | 0.0018 | 1.218 to 1.304 | 0.0016 to 0.0021 |
| Na–N | 32 | 3.189 | 0.0447 | 0.0072 | 0.0251 | 2.842 to 3.644 | 0.0139 to 0.0452 |
| Na–O | 47 | 2.519 | 0.0386 | 0.0094 | 0.0357 | 2.286 to 3.086 | 0.0129 to 0.1345 |
| Hg–O | 8 | 2.150 | 0.0023 | 0.0028 | 0.0055 | 2.062 to 2.212 | 0.0035 to 0.0075 |

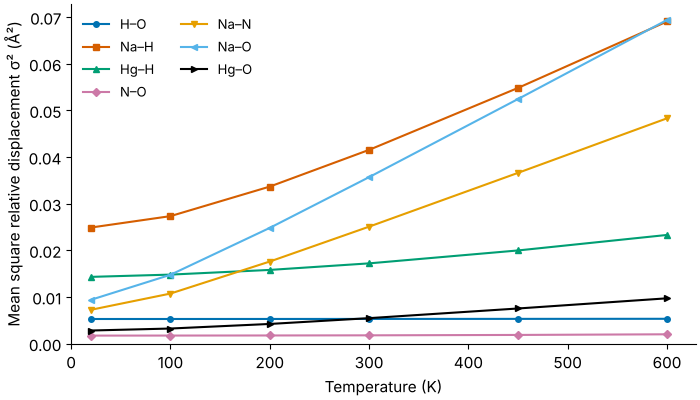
The mean σ² of each kind of near contact in S8. A stiff bond has a small value that rises slowly.

#### Pair distribution

Every pair within 13.5 Å adds a Gaussian of variance σ² at its distance. With ρᵢⱼ(r) the pairs of two elements per Å and per atom, each counted from both of its atoms, ρ the atoms per Å³ and w an element's weight, G(r) = Σ wᵢ·wⱼ·ρᵢⱼ(r)/(⟨w⟩²·r) − 4πr·ρ. Here ρ = 1/12.301. For X-rays w is taken as the atomic number, and for neutrons it is the natural element's scattering length in pymatgen's table. That length is negative for H, whose pairs with the other elements give negative peaks. At 300 K, in 1/Å²:

| r (Å) | X-rays | neutrons |
| --- | --- | --- |
| 1.20 | 0.48 | 5.07 |
| 1.30 | 0.15 | 4.14 |
| 1.40 | −1.41 | −1.36 |
| 1.50 | −1.53 | −1.55 |
| 1.60 | −1.63 | −1.67 |
| 1.70 | −1.73 | −1.76 |
| 1.80 | −1.84 | −1.85 |
| 1.90 | −1.91 | −1.94 |
| 2.00 | −1.43 | −1.76 |
| 2.10 | 0.80 | 0.37 |
| 2.20 | 1.41 | 1.56 |
| 2.30 | −0.50 | −1.29 |
| 2.40 | −0.33 | −1.37 |
| 2.50 | 0.01 | −1.33 |
| 2.60 | −0.03 | −1.27 |
| 2.70 | −0.25 | −1.05 |
| 2.80 | −0.15 | −0.48 |
| 2.90 | 0.20 | 0.28 |
| 3.00 | 0.39 | 0.87 |
| 3.10 | 0.21 | 1.11 |
| 3.20 | −0.10 | 1.16 |
| 3.30 | −0.21 | 1.08 |
| 3.40 | 0.36 | 0.82 |
| 3.50 | 1.41 | 0.42 |
| 3.60 | 1.09 | −0.04 |
| 3.70 | −0.38 | −0.35 |
| 3.80 | −1.19 | −0.36 |
| 3.90 | −1.25 | −0.17 |
| 4.00 | −0.91 | 0.08 |
| 4.10 | −0.46 | 0.33 |
| 4.20 | −0.12 | 0.51 |
| 4.30 | −0.12 | 0.47 |
| 4.40 | −0.23 | 0.31 |
| 4.50 | −0.17 | 0.18 |
| 4.60 | 0.22 | 0.17 |
| 4.70 | 0.74 | 0.27 |
| 4.80 | 1.00 | 0.39 |
| 4.90 | 0.78 | 0.40 |
| 5.00 | 0.25 | 0.32 |
| 5.10 | −0.28 | 0.19 |
| 5.20 | −0.66 | 0.03 |
| 5.30 | −0.90 | −0.14 |
| 5.40 | −0.97 | −0.27 |
| 5.50 | −0.86 | −0.34 |
| 5.60 | −0.61 | −0.42 |
| 5.70 | −0.32 | −0.51 |
| 5.80 | −0.09 | −0.58 |
| 5.90 | 0.03 | −0.60 |
| 6.00 | 0.02 | −0.57 |
| 6.10 | −0.11 | −0.52 |
| 6.20 | −0.37 | −0.48 |
| 6.30 | −0.67 | −0.45 |
| 6.40 | −0.86 | −0.40 |
| 6.50 | −0.87 | −0.30 |
| 6.60 | −0.70 | −0.17 |
| 6.70 | −0.41 | −0.04 |
| 6.80 | −0.08 | 0.06 |
| 6.90 | 0.24 | 0.13 |
| 7.00 | 0.49 | 0.21 |
| 7.10 | 0.58 | 0.30 |
| 7.20 | 0.47 | 0.38 |
| 7.30 | 0.18 | 0.39 |
| 7.40 | −0.21 | 0.32 |
| 7.50 | −0.47 | 0.23 |
| 7.60 | −0.41 | 0.21 |
| 7.70 | 0.05 | 0.32 |
| 7.80 | 0.82 | 0.54 |
| 7.90 | 1.59 | 0.78 |
| 8.00 | 2.01 | 0.96 |

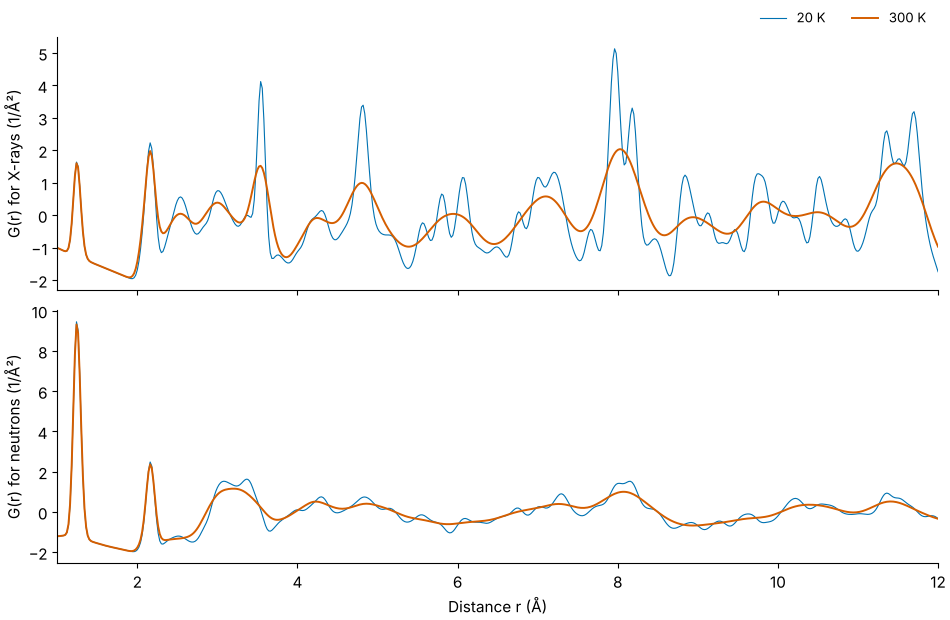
The reduced pair distribution function of S8 at 20 and 300 K, weighted for X-rays and for neutrons. The peaks' widths come from harmonic vibration alone, with no instrument's blur.

#### Kinetic energies and isotopes

An atom's kinetic energy K is half of its share of every mode's energy, and its mean force constant is its mass times its mean square angular frequency. K exceeds the classical 3kT/2 by an amount that, when hot, goes as the force constant over the mass, so among one element's sites the stiffest draws the heavy isotopes most. Modes too soft to count elsewhere are given their classical energy here. For a nominal isotope one unit heavier than the element's mean mass m, whether or not it has one, ln β = (K/kT − 3/2)/(m + 1), to first order in the mass. For the first site below at 300 K that is (161.540/25.852 − 1.5)/(1.01 + 1) = 2364.86×10⁻³. Between two phases at equilibrium the difference of their 1000 ln β is the vibrational part of the fractionation, per thousand. In the heaviest elements the nucleus's size matters more.

| Element | Atoms | Nearest neighbour (Å) | K at 20 K (meV) | K at 300 K | K at 600 K | Force constant (N/m) | 1000 ln β at 300 K | At 600 K |
| --- | --- | --- | --- | --- | --- | --- | --- | --- |
| H | 1 | 0.970 | 158.190 | 161.540 | 177.209 | 283 | 2364.86 | 959.85 |
| H | 1 | 0.998 | 159.910 | 161.372 | 172.111 | 231 | 2361.62 | 910.74 |
| N | 1 | 1.237 | 88.467 | 96.044 | 115.316 | 973 | 147.61 | 48.66 |
| N | 1 | 1.237 | 87.969 | 95.396 | 114.754 | 955 | 145.94 | 47.94 |
| N | 1 | 1.235 | 88.361 | 95.877 | 115.215 | 971 | 147.18 | 48.53 |
| N | 1 | 1.234 | 88.061 | 95.491 | 114.824 | 957 | 146.18 | 48.03 |
| N | 1 | 1.233 | 87.455 | 95.206 | 114.667 | 954 | 145.45 | 47.83 |
| N | 1 | 1.236 | 88.343 | 95.964 | 115.251 | 971 | 147.40 | 48.58 |
| N | 1 | 1.218 | 87.212 | 94.856 | 114.432 | 949 | 144.55 | 47.52 |
| N | 1 | 1.224 | 87.647 | 95.246 | 114.836 | 964 | 145.55 | 48.05 |
| N | 1 | 1.232 | 87.878 | 95.505 | 114.914 | 962 | 146.22 | 48.15 |
| N | 1 | 1.234 | 88.188 | 95.478 | 114.868 | 960 | 146.15 | 48.09 |
| N | 1 | 1.235 | 88.721 | 96.300 | 115.538 | 981 | 148.27 | 48.95 |
| N | 1 | 1.229 | 88.017 | 95.375 | 114.828 | 960 | 145.88 | 48.04 |
| O | 1 | 1.248 | 43.927 | 61.100 | 91.285 | 386 | 50.80 | 15.62 |
| O | 1 | 1.289 | 44.933 | 60.518 | 90.492 | 355 | 49.47 | 14.72 |
| O | 1 | 1.265 | 43.898 | 60.646 | 90.821 | 369 | 49.76 | 15.09 |
| O | 1 | 1.230 | 43.146 | 61.339 | 91.685 | 403 | 51.34 | 16.08 |
| O | 1 | 1.238 | 45.070 | 61.474 | 91.542 | 394 | 51.64 | 15.91 |
| O | 1 | 1.235 | 44.354 | 61.973 | 92.009 | 411 | 52.78 | 16.44 |
| O | 1 | 1.233 | 42.592 | 61.393 | 91.710 | 403 | 51.46 | 16.10 |
| O | 1 | 1.284 | 45.095 | 60.620 | 90.580 | 358 | 49.70 | 14.82 |
| O | 1 | 1.237 | 43.608 | 61.291 | 91.562 | 397 | 51.23 | 15.94 |
| O | 1 | 1.254 | 43.050 | 60.549 | 90.905 | 374 | 49.54 | 15.19 |
| O | 1 | 1.263 | 43.042 | 59.882 | 90.318 | 354 | 48.02 | 14.52 |
| O | 1 | 1.276 | 43.212 | 59.833 | 90.224 | 351 | 47.91 | 14.41 |
| O | 1 | 1.240 | 42.648 | 61.062 | 91.399 | 392 | 50.71 | 15.75 |
| O | 1 | 1.251 | 45.243 | 61.478 | 91.431 | 389 | 51.65 | 15.79 |
| O | 1 | 1.237 | 43.675 | 61.559 | 91.738 | 402 | 51.84 | 16.14 |
| O | 1 | 1.249 | 43.272 | 60.601 | 90.931 | 375 | 49.66 | 15.22 |
| O | 1 | 1.224 | 44.638 | 62.521 | 92.482 | 427 | 54.03 | 16.98 |
| O | 1 | 1.218 | 43.522 | 62.055 | 92.262 | 422 | 52.97 | 16.73 |
| O | 1 | 1.234 | 45.928 | 62.453 | 92.280 | 418 | 53.87 | 16.75 |
| O | 1 | 1.232 | 42.999 | 61.483 | 91.773 | 405 | 51.66 | 16.18 |
| O | 1 | 1.237 | 44.756 | 61.485 | 91.583 | 396 | 51.67 | 15.96 |
| O | 1 | 1.251 | 43.186 | 60.534 | 90.904 | 375 | 49.51 | 15.19 |
| O | 1 | 1.236 | 43.944 | 61.727 | 91.844 | 405 | 52.22 | 16.26 |
| O | 1 | 1.261 | 43.552 | 60.685 | 90.910 | 373 | 49.85 | 15.19 |
| O | 1 | 1.229 | 45.834 | 62.596 | 92.436 | 424 | 54.20 | 16.93 |
| O | 1 | 1.259 | 41.554 | 59.868 | 90.435 | 360 | 47.99 | 14.65 |
| O | 1 | 1.252 | 43.516 | 60.588 | 90.924 | 375 | 49.63 | 15.21 |
| O | 1 | 1.267 | 42.554 | 59.785 | 90.290 | 354 | 47.80 | 14.49 |
| O | 1 | 1.304 | 45.837 | 60.705 | 90.488 | 353 | 49.90 | 14.71 |
| O | 1 | 1.253 | 42.738 | 60.519 | 90.889 | 374 | 49.47 | 15.17 |
| O | 1 | 1.262 | 44.097 | 61.202 | 91.234 | 382 | 51.03 | 15.56 |
| O | 1 | 1.277 | 44.850 | 60.690 | 90.693 | 363 | 49.86 | 14.95 |
| O | 1 | 0.970 | 39.535 | 55.118 | 88.325 | 397 | 37.18 | 12.25 |
| O | 1 | 0.998 | 42.661 | 56.553 | 88.813 | 371 | 40.45 | 12.81 |
| O | 1 | 1.234 | 43.495 | 61.532 | 91.753 | 404 | 51.78 | 16.15 |
| O | 1 | 1.259 | 44.406 | 60.937 | 91.050 | 377 | 50.42 | 15.35 |
| O | 1 | 1.235 | 44.624 | 62.032 | 92.033 | 411 | 52.91 | 16.47 |
| O | 1 | 1.263 | 45.699 | 61.243 | 91.129 | 377 | 51.12 | 15.44 |
| Na | 1 | 2.367 | 15.577 | 41.188 | 78.785 | 45 | 3.89 | 0.99 |
| Na | 1 | 2.286 | 16.966 | 41.557 | 78.974 | 52 | 4.48 | 1.14 |
| Na | 1 | 2.397 | 14.547 | 40.832 | 78.602 | 38 | 3.31 | 0.84 |
| Na | 1 | 2.330 | 16.181 | 41.290 | 78.837 | 47 | 4.05 | 1.03 |
| Na | 1 | 2.319 | 15.425 | 41.059 | 78.717 | 43 | 3.68 | 0.94 |
| Na | 1 | 2.338 | 16.783 | 41.497 | 78.943 | 51 | 4.38 | 1.12 |
| Hg | 1 | 2.161 | 7.512 | 39.636 | 78.001 | 144 | 0.16 | 0.04 |
| Hg | 1 | 2.115 | 7.449 | 39.706 | 78.039 | 156 | 0.18 | 0.05 |
| Hg | 1 | 2.183 | 7.299 | 39.561 | 77.961 | 131 | 0.15 | 0.04 |
| Hg | 1 | 2.062 | 7.890 | 39.898 | 78.145 | 191 | 0.21 | 0.06 |

### Limits

As a test, six supercells were drawn from the harmonic phonons' own distribution of displacements, with zero-point motion. This is the rms force that the harmonic constants miss in them, as a share of the whole, at the first of 100, 300 and 600 K where it passes 40%. The test's supercell is smaller than the phonons', and has harmonic constants of its own. A large share need not shift an element's mean frequency much.

| T (K) | All atoms of S8 | H | N | O | Na | Hg |
| --- | --- | --- | --- | --- | --- | --- |
| 100 | 26% | 45% | 21% | 29% | 33% | 26% |
| 300 | 46% | 55% | 29% | 54% | 65% | 46% |

The motion is harmonic, so the peaks are symmetric. These values have no error bar of their own. With the force constants interpolated between the supercell's own wave vectors, S8 has imaginary modes down to 0.24i THz, which are left out of any sum that meets them. At q = (−1/18, −1/18, 1/9) in the conventional cell's reciprocal axes, interpolation gives 0.24i THz, and a supercell that holds that wave vector gives 0.18 THz. So that mode is an artefact of the interpolation. In S8 46% of the rms force at 300 K isn't harmonic, so its values at that temperature and above are rough. For H in S8 45% of the rms force isn't harmonic at 100 K, so that element's motion is rough from there. No separate long-range electric term is added to the phonons, so the splitting of longitudinal from transverse optical modes is missing at Γ and rough near it. The Na–O shell has no clear end, as the next distance after 3.086 Å is 3.192 Å. A shell ends at the widest gap in its distances that begins within 1.35 times the shortest. For loose contacts a small change of structure can move that end far, so their counts and means can't be compared between polymorphs. The Na–H contacts stop at 2.870 Å, and the next is at 3.799 Å. The Hg–H contacts stop at 2.616 Å, and the next is at 4.324 Å. Neutrons are strongly absorbed by natural Hg, and that absorption is left out. Hydrogen's ln β is rough, since it is first order in a mass that doubles.

## Carrier masses of Na3Hg2HN6O19 (S8)

The bands are VASP's, in r²SCAN, with a Hubbard U where the polymorph has one.

The values are those of state S8, which stands for the polymorph.

### The bands

The cell, in Å, is the one relaxed in r²SCAN+rVV10, with 62 atoms. Tensors below are in its Cartesian frame, directions in square brackets are the nearest short multiples of its vectors, within 8°, and k-points are fractions of its reciprocal vectors.

```
    7.8890     0.0127     0.0104
    0.1095     8.1288     0.0027
    0.3287     0.1241    11.6348
```

The density was found in r²SCAN without spin–orbit coupling, in VASP, with plane waves to 500 eV on a 4×3×3 mesh. rVV10, which serves the forces, is left out.

VASP printed these iterations, with the energy, its change and the residuals:

```
       N       E                     dE             d eps       ncg     rms          rms(c)
DAV:   1    -0.606505509154E+03   -0.60651E+03   -0.93800E+00 12255   0.185E+01    0.370E+00
DAV:   2    -0.606359583030E+03    0.14593E+00   -0.85292E-01 16035   0.487E+00    0.196E+00
DAV:   3    -0.606366480962E+03   -0.68979E-02   -0.15412E-01 15675   0.142E+00    0.106E+00
DAV:   4    -0.606366181163E+03    0.29980E-03   -0.32188E-02 15735   0.845E-01    0.462E-01
DAV:   5    -0.606363319548E+03    0.28616E-02   -0.51924E-03 14580   0.368E-01    0.101E-01
DAV:   6    -0.606363408765E+03   -0.89217E-04   -0.17957E-03 15075   0.155E-01    0.439E-02
DAV:   7    -0.606363390035E+03    0.18730E-04   -0.77301E-05  7410   0.452E-02    0.244E-02
DAV:   8    -0.606363341162E+03    0.48873E-04   -0.41164E-05  6840   0.285E-02    0.707E-03
DAV:   9    -0.606363327886E+03    0.13276E-04   -0.14533E-05  6840   0.228E-02    0.399E-03
DAV:  10    -0.606363328184E+03   -0.29775E-06   -0.44629E-06  6795   0.956E-03
   1 F= -.60636333E+03 E0= -.60636333E+03  d E =-.392312E-39
```

Transport needs the bands' slopes within a few kT of each edge, which a uniform mesh smooths over where a valley is narrow. So the levels were found on a 6×6×4 mesh. No band bends sharply enough near an edge to need a finer spacing there. The mesh has 76 distinct k-points. 15 valence and 10 conduction bands come within 1.2 eV of the edges, and BoltzTraP2 fitted each by a Fourier series that reaches 90 Å in real space. The density, the levels and the fit took 3344 s on 60 CPUs (AMD EPYC).

These are the levels in eV that VASP returned at those k-points, beginning with the nearest to either edge. V1 is the highest valence level and C1 the lowest conduction level.

| k | V3 | V2 | V1 | C1 | C2 | C3 |
| --- | --- | --- | --- | --- | --- | --- |
| (0, 0, 0) | 0.7342 | 0.8211 | 0.8343 | 3.7715 | 3.9550 | 4.2648 |
| (0.167, 0.333, 0.5) | 0.7376 | 0.8124 | 0.8493 | 3.8916 | 3.9059 | 4.2712 |
| (0.167, 0.167, 0.5) | 0.7421 | 0.8116 | 0.8492 | 3.9058 | 3.9171 | 4.2797 |
| (0, 0, 0.5) | 0.7381 | 0.8121 | 0.8481 | 3.9153 | 3.9216 | 4.2749 |
| (0.333, 0.333, 0.5) | 0.7416 | 0.8183 | 0.8481 | 3.8906 | 3.9096 | 4.2757 |
| (0, 0.167, 0.5) | 0.7360 | 0.8128 | 0.8479 | 3.9044 | 3.9182 | 4.2709 |
| (0.167, 0, 0.5) | 0.7409 | 0.8145 | 0.8476 | 3.9120 | 3.9255 | 4.2739 |
| (0, 0.333, 0.5) | 0.7315 | 0.8141 | 0.8473 | 3.8904 | 3.9058 | 4.2647 |
| (0.167, 0.5, 0.5) | 0.7320 | 0.8165 | 0.8470 | 3.8851 | 3.9009 | 4.2639 |
| (0.333, 0.167, 0.5) | 0.7428 | 0.8204 | 0.8470 | 3.9037 | 3.9206 | 4.2817 |
| (0, 0.5, 0.5) | 0.7293 | 0.8149 | 0.8468 | 3.8853 | 3.8989 | 4.2621 |
| (0.333, 0.5, 0.5) | 0.7378 | 0.8200 | 0.8468 | 3.8845 | 3.9047 | 4.2672 |
| (0.333, 0.5, 0.25) | 0.7348 | 0.8180 | 0.8467 | 3.8655 | 3.8890 | 4.2799 |
| (0.333, 0.333, −0.25) | 0.7393 | 0.8180 | 0.8466 | 3.8543 | 3.9061 | 4.2996 |
| (0.5, 0.5, 0.25) | 0.7378 | 0.8184 | 0.8465 | 3.8698 | 3.8882 | 4.2812 |
| (0.5, 0.5, 0.5) | 0.7408 | 0.8218 | 0.8465 | 3.8840 | 3.9066 | 4.2686 |
| (0.167, 0.333, −0.25) | 0.7353 | 0.8158 | 0.8464 | 3.8480 | 3.9070 | 4.2990 |
| (0.167, 0.167, −0.25) | 0.7382 | 0.8157 | 0.8462 | 3.8357 | 3.9344 | 4.2956 |
| (0.5, 0.333, −0.25) | 0.7373 | 0.8203 | 0.8460 | 3.8529 | 3.9091 | 4.2982 |
| (0.5, 0.5, 0) | 0.7344 | 0.8155 | 0.8460 | 3.8547 | 3.8729 | 4.2915 |
| (0.167, 0.5, 0.25) | 0.7307 | 0.8168 | 0.8456 | 3.8624 | 3.8865 | 4.2799 |
| (0.333, 0.167, −0.25) | 0.7409 | 0.8215 | 0.8454 | 3.8465 | 3.9295 | 4.2911 |
| (0, 0.333, −0.25) | 0.7305 | 0.8161 | 0.8453 | 3.8406 | 3.9109 | 4.2964 |
| (0.333, 0.333, 0.25) | 0.7403 | 0.8197 | 0.8452 | 3.8672 | 3.8980 | 4.2634 |
| (0.333, 0.5, −0.25) | 0.7364 | 0.8183 | 0.8452 | 3.8706 | 3.8856 | 4.2827 |
| (0.333, −0.333, 0.25) | 0.7329 | 0.8200 | 0.8452 | 3.8456 | 3.9133 | 4.2950 |
| (0.5, 0.333, 0.5) | 0.7400 | 0.8247 | 0.8450 | 3.8884 | 3.9133 | 4.2717 |
| (0, 0.167, −0.25) | 0.7340 | 0.8150 | 0.8449 | 3.8261 | 3.9408 | 4.2942 |
| (0.167, −0.167, 0.5) | 0.7352 | 0.8189 | 0.8449 | 3.9006 | 3.9235 | 4.2645 |
| (0.333, 0, 0.5) | 0.7407 | 0.8244 | 0.8448 | 3.9099 | 3.9284 | 4.2711 |
| (0.333, 0.5, 0) | 0.7331 | 0.8164 | 0.8447 | 3.8508 | 3.8731 | 4.2929 |
| (0.167, −0.333, 0.25) | 0.7304 | 0.8181 | 0.8446 | 3.8395 | 3.9141 | 4.2939 |
| (0.167, 0.333, 0.25) | 0.7374 | 0.8155 | 0.8445 | 3.8576 | 3.9011 | 4.2659 |
| (0.5, 0.333, 0) | 0.7352 | 0.8196 | 0.8444 | 3.8356 | 3.8967 | 4.2831 |
| (0.167, −0.333, 0.5) | 0.7308 | 0.8202 | 0.8442 | 3.8883 | 3.9098 | 4.2619 |
| (0.5, 0.333, 0.25) | 0.7381 | 0.8237 | 0.8437 | 3.8708 | 3.8985 | 4.2610 |
| (0, 0.5, 0.25) | 0.7294 | 0.8173 | 0.8436 | 3.8624 | 3.8843 | 4.2811 |
| (0.333, 0.333, 0) | 0.7377 | 0.8198 | 0.8434 | 3.8338 | 3.8945 | 4.2842 |
| (0.167, 0.5, −0.25) | 0.7321 | 0.8182 | 0.8433 | 3.8662 | 3.8843 | 4.2825 |
| (0.333, −0.333, 0.5) | 0.7350 | 0.8252 | 0.8431 | 3.8873 | 3.9137 | 4.2646 |
| (0.5, 0.167, −0.25) | 0.7377 | 0.8271 | 0.8429 | 3.8472 | 3.9309 | 4.2867 |
| (0.167, 0, −0.25) | 0.7383 | 0.8183 | 0.8428 | 3.8343 | 3.9474 | 4.2650 |
| (0.167, −0.167, 0.25) | 0.7362 | 0.8184 | 0.8426 | 3.8271 | 3.9423 | 4.2889 |
| (0.333, −0.333, 0) | 0.7325 | 0.8190 | 0.8425 | 3.8264 | 3.9014 | 4.2874 |
| (0, 0, 0.25) | 0.7365 | 0.8156 | 0.8423 | 3.8247 | 3.9534 | 4.2673 |
| (0.167, 0.167, 0.25) | 0.7434 | 0.8160 | 0.8421 | 3.8402 | 3.9346 | 4.2575 |
| (0.333, 0, −0.25) | 0.7400 | 0.8261 | 0.8420 | 3.8476 | 3.9407 | 4.2593 |
| (0.333, 0.167, 0.25) | 0.7432 | 0.8241 | 0.8419 | 3.8525 | 3.9291 | 4.2531 |
| (0.5, 0.167, 0.5) | 0.7389 | 0.8305 | 0.8418 | 3.9010 | 3.9246 | 4.2731 |
| (0.167, 0.5, 0) | 0.7306 | 0.8187 | 0.8417 | 3.8441 | 3.8719 | 4.2960 |
| (0.333, −0.167, 0.5) | 0.7368 | 0.8276 | 0.8417 | 3.8991 | 3.9266 | 4.2649 |
| (0.333, −0.167, 0.25) | 0.7365 | 0.8248 | 0.8416 | 3.8374 | 3.9374 | 4.2857 |
| (0, 0.333, 0.25) | 0.7319 | 0.8172 | 0.8414 | 3.8515 | 3.9048 | 4.2663 |
| (0.167, 0, 0.25) | 0.7424 | 0.8177 | 0.8412 | 3.8282 | 3.9525 | 4.2647 |
| (0.167, 0.333, 0) | 0.7349 | 0.8197 | 0.8409 | 3.8226 | 3.8969 | 4.2896 |
| (0.5, 0.167, 0) | 0.7372 | 0.8280 | 0.8407 | 3.8166 | 3.9259 | 4.2629 |
| (0.167, 0, 0) | 0.7392 | 0.8243 | 0.8337 | 3.7808 | 3.9510 | 4.2617 |
| (0, 0.167, 0.25) | 0.7356 | 0.8166 | 0.8405 | 3.8347 | 3.9374 | 4.2575 |
| (0.333, −0.333, −0.25) | 0.7349 | 0.8242 | 0.8405 | 3.8650 | 3.9019 | 4.2623 |
| (0.333, 0.167, 0) | 0.7412 | 0.8255 | 0.8398 | 3.8107 | 3.9268 | 4.2660 |
| (0.5, 0, 0.5) | 0.7386 | 0.8338 | 0.8398 | 3.9100 | 3.9284 | 4.2693 |
| (0, 0.5, 0) | 0.7293 | 0.8203 | 0.8397 | 3.8412 | 3.8708 | 4.2975 |
| (0.167, −0.333, 0) | 0.7310 | 0.8194 | 0.8395 | 3.8155 | 3.9039 | 4.2918 |
| (0.333, 0, 0.25) | 0.7413 | 0.8274 | 0.8395 | 3.8411 | 3.9458 | 4.2597 |
| (0.5, 0.167, 0.25) | 0.7384 | 0.8320 | 0.8390 | 3.8597 | 3.9264 | 4.2482 |
| (0.167, −0.333, −0.25) | 0.7319 | 0.8219 | 0.8389 | 3.8553 | 3.9051 | 4.2651 |
| (0, 0.333, 0) | 0.7306 | 0.8201 | 0.8388 | 3.8135 | 3.9016 | 4.2929 |
| (0.167, −0.167, −0.25) | 0.7351 | 0.8221 | 0.8385 | 3.8419 | 3.9345 | 4.2539 |
| (0.5, 0, 0.25) | 0.7384 | 0.8336 | 0.8385 | 3.8508 | 3.9399 | 4.2565 |
| (0, 0.167, 0) | 0.7330 | 0.8202 | 0.8361 | 3.7836 | 3.9385 | 4.2768 |
| (0.333, −0.167, 0) | 0.7366 | 0.8266 | 0.8375 | 3.8060 | 3.9314 | 4.2675 |
| (0.5, 0, 0) | 0.7384 | 0.8333 | 0.8373 | 3.8090 | 3.9391 | 4.2511 |
| (0.167, 0.167, 0) | 0.7391 | 0.8219 | 0.8372 | 3.7941 | 3.9331 | 4.2734 |
| (0.333, −0.167, −0.25) | 0.7371 | 0.8303 | 0.8368 | 3.8546 | 3.9289 | 4.2490 |
| (0.167, −0.167, 0) | 0.7352 | 0.8221 | 0.8356 | 3.7895 | 3.9377 | 4.2739 |
| (0.333, 0, 0) | 0.7405 | 0.8313 | 0.8343 | 3.7995 | 3.9430 | 4.2549 |

BoltzTraP2 returned 0.8498 eV for the valence band's top and 3.7715 eV for the conduction band's bottom. Their difference is a gap of 2.922 eV, against 2.903 eV in the run that relaxed the cell, which had rVV10 and other settings. A semilocal gap is too narrow, and a hybrid functional widens it by mixing in exact exchange. In separate runs in our DFT code, the dielectric-dependent hybrid of r²SCAN made this state's gap 3.849 eV wider than r²SCAN did, so for transport the two sides were moved that much further apart. That matters only for carriers that heat excites across it, and leaves the masses as they are.

A series can swing between its points, so 40 further k-points beside the edges were calculated and kept out of the fit:

| k | V1 calculated | V1 fitted | C1 calculated | C1 fitted |
| --- | --- | --- | --- | --- |
| (−0.012, −0.007, 0.007) | 0.8343 | 0.8343 | 3.7716 | 3.7716 |
| (−0.009, 0.019, −0.039) | 0.8348 | 0.8347 | 3.7730 | 3.7726 |
| (0.032, −0.047, −0.024) | 0.8344 | 0.8344 | 3.7735 | 3.7734 |
| (0.059, 0.038, −0.102) | 0.8372 | 0.8367 | 3.7833 | 3.7816 |
| (−0.012, −0.007, −0.493) | 0.8481 | 0.8481 | 3.9146 | 3.9151 |
| (−0.009, 0.019, 0.461) | 0.8478 | 0.8479 | 3.9071 | 3.9118 |
| (0.032, −0.047, 0.476) | 0.8478 | 0.8480 | 3.9070 | 3.9117 |
| (0.059, 0.038, 0.398) | 0.8467 | 0.8467 | 3.8839 | 3.8931 |
| (−0.012, 0.159, 0.007) | 0.8358 | 0.8358 | 3.7827 | 3.7828 |
| (−0.009, 0.185, −0.039) | 0.8375 | 0.8371 | 3.7867 | 3.7858 |
| (0.032, 0.12, −0.024) | 0.8360 | 0.8358 | 3.7789 | 3.7786 |
| (0.059, 0.205, −0.102) | 0.8404 | 0.8399 | 3.7978 | 3.7953 |
| (−0.012, 0.159, −0.493) | 0.8478 | 0.8478 | 3.9031 | 3.9045 |
| (−0.009, 0.185, 0.461) | 0.8471 | 0.8470 | 3.9052 | 3.9009 |
| (0.032, 0.12, 0.476) | 0.8480 | 0.8480 | 3.9101 | 3.9081 |
| (0.059, 0.205, 0.398) | 0.8466 | 0.8464 | 3.8870 | 3.8885 |
| (0.155, −0.007, 0.007) | 0.8337 | 0.8337 | 3.7795 | 3.7794 |
| (0.158, 0.019, −0.039) | 0.8347 | 0.8344 | 3.7821 | 3.7819 |
| (0.199, −0.047, −0.024) | 0.8334 | 0.8337 | 3.7853 | 3.7855 |
| (0.226, 0.038, −0.102) | 0.8376 | 0.8370 | 3.7983 | 3.7973 |
| (0.155, 0.159, 0.007) | 0.8368 | 0.8368 | 3.7921 | 3.7921 |
| (0.158, 0.185, −0.039) | 0.8386 | 0.8383 | 3.7968 | 3.7960 |
| (0.199, 0.12, −0.024) | 0.8369 | 0.8366 | 3.7921 | 3.7919 |
| (0.226, 0.205, −0.102) | 0.8417 | 0.8414 | 3.8115 | 3.8096 |
| (0.155, 0.159, −0.493) | 0.8493 | 0.8492 | 3.9056 | 3.9062 |
| (0.158, 0.185, 0.461) | 0.8488 | 0.8487 | 3.9029 | 3.9024 |
| (0.199, 0.12, 0.476) | 0.8484 | 0.8485 | 3.9071 | 3.9076 |
| (0.226, 0.205, 0.398) | 0.8474 | 0.8473 | 3.8895 | 3.8909 |
| (0.155, 0.326, −0.493) | 0.8493 | 0.8493 | 3.8912 | 3.8918 |
| (0.158, 0.352, 0.461) | 0.8488 | 0.8488 | 3.8938 | 3.8902 |
| (0.199, 0.286, 0.476) | 0.8493 | 0.8492 | 3.8974 | 3.8950 |
| (0.226, 0.371, 0.398) | 0.8482 | 0.8482 | 3.8924 | 3.8853 |
| (0.155, −0.174, 0.007) | 0.8359 | 0.8358 | 3.7893 | 3.7890 |
| (0.158, −0.148, −0.039) | 0.8346 | 0.8349 | 3.7891 | 3.7896 |
| (0.199, −0.214, −0.024) | 0.8364 | 0.8366 | 3.7993 | 3.7990 |
| (0.226, −0.129, −0.102) | 0.8343 | 0.8351 | 3.8029 | 3.8035 |
| (0.322, 0.326, −0.493) | 0.8483 | 0.8483 | 3.8905 | 3.8909 |
| (0.325, 0.352, 0.461) | 0.8480 | 0.8480 | 3.8922 | 3.8900 |
| (0.365, 0.286, 0.476) | 0.8471 | 0.8471 | 3.8954 | 3.8939 |
| (0.392, 0.371, 0.398) | 0.8467 | 0.8467 | 3.8920 | 3.8868 |

Over all the bands, weighted by how near each level is to its edge, the root mean square miss is 1.1 meV. The series overshoots the calculated edges by 1 meV at most.

### Valleys and band edges

A valley is a minimum of a band's distance from the gap. Minima with a barrier of under 15 meV between them count as one valley, which is placed at a point of symmetry if it holds one, and its depth is that of its lowest point. These lie within 0.3 eV of their edge. Copies are those that symmetry makes, less any that are joined in that way, and more copies or bands hold more carriers at the same energy.

| Carriers | k | Depth (eV) | Copies | Bands |
| --- | --- | --- | --- | --- |
| holes | (0, 0, 0.5) | 0.000 | 1 | 1 |
| holes | (0.5, 0, 0.5) | 0.016 | 1 | 1 |
| holes | (0.5, 0.5, 0.5) | 0.105 | 1 | 1 |
| holes | (0, 0, 0) | 0.171 | 1 | 1 |
| holes | (0.5, 0, 0.5) | 0.286 | 1 | 1 |
| electrons | (0, 0, 0) | 0.000 | 1 | 1 |
| electrons | (0, 0.5, 0) | 0.099 | 1 | 1 |

The highest valence band is 0.02 eV wide among the calculated points, and the lowest conduction band 0.14 eV.

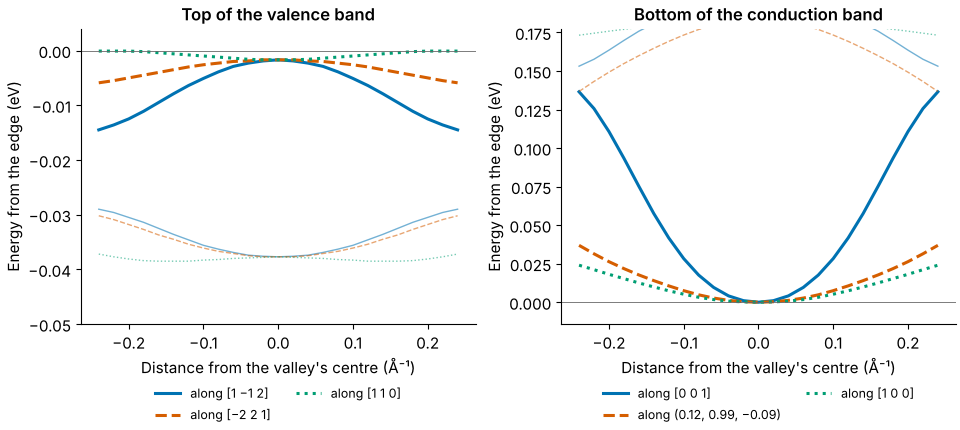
The interpolated bands of Na3Hg2HN6O19 (S8) near each edge, in r²SCAN, along the three principal axes of that side's conductivity. Thick lines are the band at the edge, and thin ones any of the next three that come into view. The two panels have their own scales.

The band at the holes' edge, in eV from that edge, through k = (0, 0, 0.5):

| Distance (Å⁻¹) | Along [1 −1 2] | Along [−2 2 1] | Along [1 1 0] |
| --- | --- | --- | --- |
| −0.24 | −0.0145 | −0.0059 | −0.0001 |
| −0.22 | −0.0136 | −0.0055 | −0.0001 |
| −0.20 | −0.0125 | −0.0050 | −0.0001 |
| −0.18 | −0.0111 | −0.0045 | −0.0002 |
| −0.16 | −0.0095 | −0.0040 | −0.0004 |
| −0.14 | −0.0079 | −0.0035 | −0.0006 |
| −0.12 | −0.0064 | −0.0030 | −0.0008 |
| −0.10 | −0.0051 | −0.0026 | −0.0010 |
| −0.08 | −0.0039 | −0.0023 | −0.0012 |
| −0.06 | −0.0029 | −0.0020 | −0.0014 |
| −0.04 | −0.0023 | −0.0019 | −0.0016 |
| −0.02 | −0.0019 | −0.0017 | −0.0017 |
| 0.00 | −0.0017 | −0.0017 | −0.0017 |
| 0.02 | −0.0019 | −0.0017 | −0.0017 |
| 0.04 | −0.0023 | −0.0019 | −0.0016 |
| 0.06 | −0.0029 | −0.0020 | −0.0014 |
| 0.08 | −0.0039 | −0.0023 | −0.0012 |
| 0.10 | −0.0051 | −0.0026 | −0.0010 |
| 0.12 | −0.0064 | −0.0030 | −0.0008 |
| 0.14 | −0.0079 | −0.0035 | −0.0006 |
| 0.16 | −0.0095 | −0.0040 | −0.0004 |
| 0.18 | −0.0111 | −0.0045 | −0.0002 |
| 0.20 | −0.0125 | −0.0050 | −0.0001 |
| 0.22 | −0.0136 | −0.0055 | −0.0001 |
| 0.24 | −0.0145 | −0.0059 | −0.0001 |

Its rise is its mean move away from the gap at ±0.04 Å⁻¹, and a parabola has m/mₑ = 3.81 eV Å² × k² over that rise. These masses are the fitted series' at this one point, and the next section's average over all the warm carriers. A rise that is smaller than the fit's miss of 1.1 meV gives only a rough one.

| Along | Rise (meV) | Mass (mₑ) |
| --- | --- | --- |
| [1 −1 2] | 0.60 | 10 |
| [−2 2 1] | 0.20 | flat |
| [1 1 0] | −0.10 | flat |

The band at the electrons' edge, in eV from that edge, through k = (0, 0, 0):

| Distance (Å⁻¹) | Along [0 0 1] | Along (0.12, 0.99, −0.09) | Along [1 0 0] |
| --- | --- | --- | --- |
| −0.24 | 0.1365 | 0.0369 | 0.0240 |
| −0.22 | 0.1256 | 0.0314 | 0.0211 |
| −0.20 | 0.1107 | 0.0263 | 0.0181 |
| −0.18 | 0.0934 | 0.0218 | 0.0153 |
| −0.16 | 0.0752 | 0.0177 | 0.0125 |
| −0.14 | 0.0575 | 0.0140 | 0.0099 |
| −0.12 | 0.0417 | 0.0106 | 0.0074 |
| −0.10 | 0.0283 | 0.0075 | 0.0052 |
| −0.08 | 0.0176 | 0.0048 | 0.0032 |
| −0.06 | 0.0096 | 0.0027 | 0.0017 |
| −0.04 | 0.0041 | 0.0012 | 0.0007 |
| −0.02 | 0.0010 | 0.0003 | 0.0002 |
| 0.00 | 0.0000 | 0.0000 | 0.0000 |
| 0.02 | 0.0010 | 0.0003 | 0.0002 |
| 0.04 | 0.0041 | 0.0012 | 0.0007 |
| 0.06 | 0.0096 | 0.0027 | 0.0017 |
| 0.08 | 0.0176 | 0.0048 | 0.0032 |
| 0.10 | 0.0283 | 0.0075 | 0.0052 |
| 0.12 | 0.0417 | 0.0106 | 0.0074 |
| 0.14 | 0.0575 | 0.0140 | 0.0099 |
| 0.16 | 0.0752 | 0.0177 | 0.0125 |
| 0.18 | 0.0934 | 0.0218 | 0.0153 |
| 0.20 | 0.1107 | 0.0263 | 0.0181 |
| 0.22 | 0.1256 | 0.0314 | 0.0211 |
| 0.24 | 0.1365 | 0.0369 | 0.0240 |

Its rises and masses are found in the same way. A rise that is smaller than the fit's miss gives only a rough mass.

| Along | Rise (meV) | Mass (mₑ) |
| --- | --- | --- |
| [0 0 1] | 4.10 | 1.5 |
| (0.12, 0.99, −0.09) | 1.20 | 5.1 |
| [1 0 0] | 0.70 | 8.7 |

### Effective masses

The mass that counts for conduction averages over every valley and band that the carriers occupy. With one time τ between collisions, σ = ne²τ/m, so the calculated σ/τ and n give the tensor 1/m without any knowledge of τ.

For holes at 300 K, BoltzTraP2 returned these densities and conductivities, with σ/τ in 10¹⁶ S/(m s):

| Fermi level into the band (eV) | Holes per cm³ | xx | xy | xz | yy | yz | zz |
| --- | --- | --- | --- | --- | --- | --- | --- |
| −0.320 | 1.26×10¹⁶ | 0.0001 | 0.0000 | 0.0000 | 0.0001 | 0.0000 | 0.0002 |
| −0.300 | 2.73×10¹⁶ | 0.0002 | −0.0001 | 0.0000 | 0.0002 | 0.0000 | 0.0004 |
| −0.280 | 5.91×10¹⁶ | 0.0005 | −0.0002 | 0.0000 | 0.0005 | −0.0001 | 0.0009 |
| −0.260 | 1.28×10¹⁷ | 0.0011 | −0.0003 | 0.0001 | 0.0011 | −0.0002 | 0.0018 |
| −0.240 | 2.78×10¹⁷ | 0.0023 | −0.0007 | 0.0002 | 0.0023 | −0.0005 | 0.0040 |
| −0.220 | 6.02×10¹⁷ | 0.0050 | −0.0016 | 0.0005 | 0.0051 | −0.0011 | 0.0087 |
| −0.200 | 1.30×10¹⁸ | 0.0109 | −0.0035 | 0.0010 | 0.0110 | −0.0024 | 0.0188 |
| −0.180 | 2.83×10¹⁸ | 0.0236 | −0.0076 | 0.0022 | 0.0238 | −0.0052 | 0.0406 |
| −0.160 | 6.12×10¹⁸ | 0.0511 | −0.0164 | 0.0048 | 0.0514 | −0.0112 | 0.0879 |
| −0.140 | 1.33×10¹⁹ | 0.1104 | −0.0355 | 0.0103 | 0.1112 | −0.0242 | 0.1900 |
| −0.120 | 2.86×10¹⁹ | 0.2382 | −0.0766 | 0.0222 | 0.2396 | −0.0522 | 0.4090 |
| −0.100 | 6.16×10¹⁹ | 0.5107 | −0.1640 | 0.0475 | 0.5128 | −0.1118 | 0.8736 |

Between those rows, the 1.0×10¹⁷ holes per cm³ of a net doping of 10¹⁷ have this σ/τ, in the same unit:

```
    0.000834    -0.000269     0.000078
   -0.000269     0.000840    -0.000183
    0.000078    -0.000183     0.001438
```

Dividing by ne²/mₑ = 0.2818, also in that unit, gives 1/m in 1/mₑ:

```
    0.00296    -0.00095     0.00028
   -0.00095     0.00298    -0.00065
    0.00028    -0.00065     0.00510
```

Its principal masses are over 30 along [1 −1 2], over 30 along [2 −2 −1] and over 30 along [1 1 0]. The conductivity mass of grains side by side is their harmonic mean, 272 mₑ, which says only that the band is flat and its carriers are localised. The Fermi level lies 0.266 eV from the edge, inside the gap, where one parabolic band of free electrons would hold 8.40×10¹⁴ per cm³. The density-of-states mass is therefore (1.00×10¹⁷/8.40×10¹⁴)^(2/3) = 24.2 mₑ.

With four different tenths of the k-points left out of the fit, though never the two at the edges, the conductivity mass is 280.0, 275.9, 280.1 and 270.1. Its largest change, 8.5 mₑ, is taken as the error from the sampling.

For electrons at 300 K, BoltzTraP2 returned these densities and conductivities, with σ/τ in 10¹⁶ S/(m s):

| Fermi level into the band (eV) | Electrons per cm³ | xx | xy | xz | yy | yz | zz |
| --- | --- | --- | --- | --- | --- | --- | --- |
| −0.260 | 1.18×10¹⁶ | 0.0011 | 0.0002 | 0.0002 | 0.0031 | 0.0012 | 0.0166 |
| −0.240 | 2.55×10¹⁶ | 0.0024 | 0.0005 | 0.0004 | 0.0066 | 0.0027 | 0.0361 |
| −0.220 | 5.53×10¹⁶ | 0.0051 | 0.0011 | 0.0010 | 0.0143 | 0.0058 | 0.0782 |
| −0.200 | 1.20×10¹⁷ | 0.0111 | 0.0025 | 0.0021 | 0.0311 | 0.0126 | 0.1695 |
| −0.180 | 2.60×10¹⁷ | 0.0241 | 0.0054 | 0.0045 | 0.0673 | 0.0274 | 0.3672 |
| −0.160 | 5.63×10¹⁷ | 0.0522 | 0.0117 | 0.0098 | 0.1458 | 0.0594 | 0.7957 |
| −0.140 | 1.22×10¹⁸ | 0.1130 | 0.0253 | 0.0212 | 0.3158 | 0.1285 | 1.7232 |
| −0.120 | 2.64×10¹⁸ | 0.2441 | 0.0546 | 0.0460 | 0.6828 | 0.2780 | 3.7277 |
| −0.100 | 5.71×10¹⁸ | 0.5252 | 0.1175 | 0.0997 | 1.4727 | 0.5998 | 8.0451 |
| −0.080 | 1.23×10¹⁹ | 1.1204 | 0.2511 | 0.2158 | 3.1578 | 1.2870 | 17.2767 |
| −0.060 | 2.62×10¹⁹ | 2.3479 | 0.5280 | 0.4663 | 6.6901 | 2.7306 | 36.7169 |
| −0.040 | 5.52×10¹⁹ | 4.7471 | 1.0752 | 1.0024 | 13.8339 | 5.6623 | 76.4085 |

Between those rows, the 1.0×10¹⁷ electrons per cm³ of a net doping of 10¹⁷ have this σ/τ, in the same unit:

```
    0.009276     0.002072     0.001739
    0.002072     0.025896     0.010541
    0.001739     0.010541     0.141288
```

Dividing by ne²/mₑ = 0.2818, also in that unit, gives 1/m in 1/mₑ:

```
    0.03292     0.00735     0.00617
    0.00735     0.09190     0.03741
    0.00617     0.03741     0.50139
```

Its principal masses are 2.0 along [0 0 1], 11 along (0.12, 0.99, −0.09) and over 30 along [1 0 0]. The conductivity mass of grains side by side is their harmonic mean, 4.79 mₑ. The Fermi level lies 0.205 eV from the edge, inside the gap, where one parabolic band of free electrons would hold 9.13×10¹⁵ per cm³. The density-of-states mass is therefore (1.00×10¹⁷/9.13×10¹⁵)^(2/3) = 4.93 mₑ.

With four different tenths of the k-points left out of the fit, though never the two at the edges, the conductivity mass is 4.797, 4.818, 4.754 and 4.747. Its largest change, 0.044 mₑ, is taken as the error from the sampling. BoltzTraP2's four fits and sums, for both carriers, took 13 s on 4 CPUs (AMD EPYC).

Hotter carriers reach further from the edge, where a band is no longer a parabola and other valleys begin:

| Carriers | T (K) | Lightest | Middle | Heaviest | Conductivity mass | Density-of-states mass |
| --- | --- | --- | --- | --- | --- | --- |
| holes | 300 | over 30 | over 30 | over 30 | over 30 | 24.2 |
| holes | 600 | over 30 | over 30 | over 30 | over 30 | 15.3 |
| holes | 900 | over 30 | over 30 | over 30 | over 30 | 11.8 |
| electrons | 300 | 1.98 | 11.2 | over 30 | 4.79 | 4.93 |
| electrons | 600 | 3.86 | 20.9 | over 30 | 9.44 | 5.29 |
| electrons | 900 | 6.21 | over 30 | over 30 | 15.1 | 5.02 |

### The undoped crystal

A band holds carriers as N = 2(m kT/2πħ²)^(3/2) levels at its edge would, with m the density-of-states mass above. Heat then excites nᵢ = √(N_c N_v) exp(−E_g/2kT) of each kind. The gap is 2.922 + 3.849 = 6.771 eV, with the correction from the dielectric-dependent hybrid of r²SCAN, and is kept at its value for atoms at rest.

| T (K) | N_c (per cm³) | N_v (per cm³) | E_g/2kT | nᵢ (per cm³) | Fermi level above the valence top (eV) |
| --- | --- | --- | --- | --- | --- |
| 300 | 2.75×10²⁰ | 2.99×10²¹ | 130.95 | 1.22×10⁻³⁶ | 3.416 |
| 600 | 8.64×10²⁰ | 4.27×10²¹ | 65.48 | 7.04×10⁻⁸ | 3.427 |
| 900 | 1.47×10²¹ | 5.27×10²¹ | 43.65 | 307 | 3.435 |

### Limits

A mass's error bar is its largest change when a tenth of the k-points is left out of the fit. That covers the sampling alone, and not the functional or the model. No Boltzmann mobility is given for holes. The holes' conductivity mass is over 3 electron masses, so they would go only about an atomic spacing between collisions, and band transport doesn't describe them. No Boltzmann mobility is given for electrons. The electrons' conductivity mass is over 3 electron masses, so they would go only about an atomic spacing between collisions, and band transport doesn't describe them. Whether the crystal can be doped is a question for its defects.

## Thermoelectric transport in Na3Hg2HN6O19 (S8)

The bands are VASP's, in r²SCAN, with a Hubbard U where the polymorph has one.

The values are those of state S8, which stands for the polymorph. The bands, and any rates of scattering, are those of the calculation of the carriers.

### From the bands alone

The Seebeck coefficient S is the mean entropy that a carrier takes with it, over its charge. It depends on how the time between collisions changes with energy, and not on its size, so with few carriers, all of one kind, the bands nearly settle it. Rigid bands are filled to each doping. Two simple models show how much it hangs on the scattering: one time for all carriers, and a rate in proportion to the density of states, as sound waves give. σ/τ is the conductivity for each second of that one time. A mean S is tr(σS)/tr σ, in which each direction counts by its conductivity, so off-diagonal terms can put it outside the three entries shown. The second model's rate can turn the sign of S, which is that model's doing and no prediction. Where heat excites about as many carriers as the doping gives, electrons and holes cancel in S, which then hangs on the gap and on the ratio of their times.

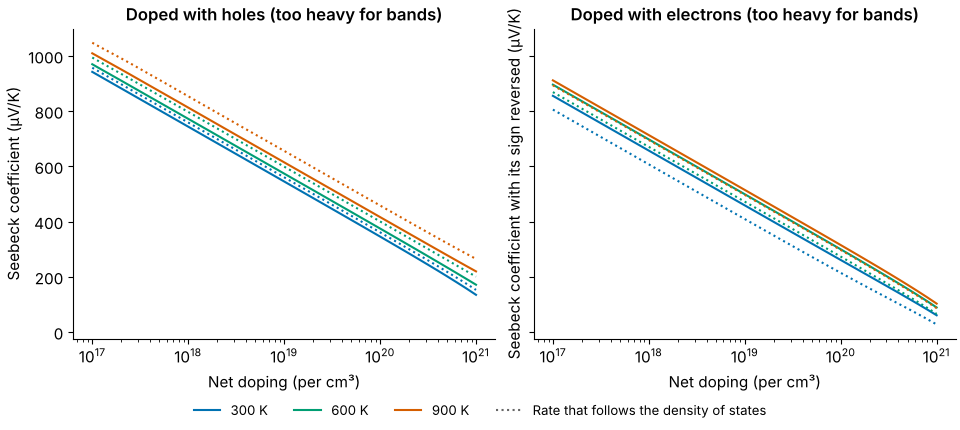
The Seebeck coefficient of Na3Hg2HN6O19 (S8) from its bands alone, for grains side by side. Solid lines give every carrier the same time between collisions, and dotted ones a rate of scattering in proportion to the density of states. Where the carriers are too heavy for bands, the values are only formal.

With holes, which are too heavy for band transport, so that these are formal values, BoltzTraP2's sums give the following, with S in μV/K:

| T (K) | Net doping per cm³ | Fermi level into the band (eV) | S xx | S yy | S zz | Mean S | Mean S in the second model | σ/τ (S/(m s)) |
| --- | --- | --- | --- | --- | --- | --- | --- | --- |
| 300 | 10¹⁷ | −0.266 | +962 | +946 | +929 | +942 | +957 | 1.04×10¹³ |
| 300 | 3×10¹⁷ | −0.238 | +867 | +851 | +834 | +848 | +863 | 3.11×10¹³ |
| 300 | 10¹⁸ | −0.207 | +764 | +747 | +731 | +744 | +759 | 1.04×10¹⁴ |
| 300 | 3×10¹⁸ | −0.178 | +669 | +653 | +636 | +649 | +664 | 3.11×10¹⁴ |
| 300 | 10¹⁹ | −0.147 | +565 | +549 | +532 | +545 | +561 | 1.04×10¹⁵ |
| 300 | 3×10¹⁹ | −0.119 | +470 | +454 | +437 | +450 | +466 | 3.10×10¹⁵ |
| 300 | 10²⁰ | −0.087 | +366 | +349 | +332 | +346 | +361 | 1.02×10¹⁶ |
| 300 | 3×10²⁰ | −0.058 | +268 | +252 | +235 | +248 | +264 | 2.94×10¹⁶ |
| 300 | 10²¹ | −0.022 | +154 | +138 | +121 | +135 | +153 | 8.53×10¹⁶ |
| 600 | 10¹⁷ | −0.551 | +984 | +971 | +963 | +970 | +994 | 5.43×10¹² |
| 600 | 3×10¹⁷ | −0.494 | +890 | +876 | +870 | +876 | +901 | 1.63×10¹³ |
| 600 | 10¹⁸ | −0.432 | +787 | +773 | +766 | +772 | +797 | 5.43×10¹³ |
| 600 | 3×10¹⁸ | −0.375 | +692 | +678 | +671 | +678 | +703 | 1.63×10¹⁴ |
| 600 | 10¹⁹ | −0.313 | +588 | +574 | +568 | +574 | +599 | 5.43×10¹⁴ |
| 600 | 3×10¹⁹ | −0.256 | +493 | +479 | +473 | +479 | +504 | 1.62×10¹⁵ |
| 600 | 10²⁰ | −0.193 | +389 | +375 | +369 | +375 | +401 | 5.35×10¹⁵ |
| 600 | 3×10²⁰ | −0.135 | +293 | +279 | +273 | +279 | +305 | 1.56×10¹⁶ |
| 600 | 10²¹ | −0.066 | +186 | +171 | +166 | +171 | +201 | 4.64×10¹⁶ |
| 900 | 10¹⁷ | −0.843 | +1033 | +1003 | +1004 | +1010 | +1048 | 3.91×10¹² |
| 900 | 3×10¹⁷ | −0.758 | +939 | +914 | +910 | +917 | +957 | 1.18×10¹³ |
| 900 | 10¹⁸ | −0.665 | +835 | +811 | +806 | +813 | +854 | 3.92×10¹³ |
| 900 | 3×10¹⁸ | −0.579 | +740 | +716 | +712 | +718 | +759 | 1.18×10¹⁴ |
| 900 | 10¹⁹ | −0.486 | +637 | +613 | +608 | +615 | +656 | 3.92×10¹⁴ |
| 900 | 3×10¹⁹ | −0.401 | +542 | +518 | +513 | +520 | +562 | 1.17×10¹⁵ |
| 900 | 10²⁰ | −0.306 | +438 | +415 | +410 | +416 | +458 | 3.88×10¹⁵ |
| 900 | 3×10²⁰ | −0.219 | +344 | +320 | +315 | +322 | +365 | 1.14×10¹⁶ |
| 900 | 10²¹ | −0.118 | +243 | +217 | +213 | +220 | +265 | 3.52×10¹⁶ |

With four different tenths of the k-points left out of the fit, the mean S at 300 K and 10¹⁹ holes per cm³ is +545.4, +545.3, +545.5 and +545.2.

With electrons, which are too heavy for band transport, so that these are formal values, BoltzTraP2's sums give the following, with S in μV/K:

| T (K) | Net doping per cm³ | Fermi level into the band (eV) | S xx | S yy | S zz | Mean S | Mean S in the second model | σ/τ (S/(m s)) |
| --- | --- | --- | --- | --- | --- | --- | --- | --- |
| 300 | 10¹⁷ | −0.205 | −795 | −852 | −861 | −856 | −806 | 5.88×10¹⁴ |
| 300 | 3×10¹⁷ | −0.176 | −700 | −757 | −766 | −761 | −711 | 1.76×10¹⁵ |
| 300 | 10¹⁸ | −0.145 | −597 | −653 | −662 | −657 | −607 | 5.88×10¹⁵ |
| 300 | 3×10¹⁸ | −0.117 | −502 | −559 | −567 | −562 | −513 | 1.76×10¹⁶ |
| 300 | 10¹⁹ | −0.085 | −398 | −455 | −464 | −459 | −409 | 5.86×10¹⁶ |
| 300 | 3×10¹⁹ | −0.056 | −303 | −361 | −369 | −364 | −315 | 1.74×10¹⁷ |
| 300 | 10²⁰ | −0.023 | −199 | −259 | −265 | −261 | −214 | 5.62×10¹⁷ |
| 300 | 3×10²⁰ | +0.010 | −102 | −168 | −170 | −167 | −125 | 1.54×10¹⁸ |
| 300 | 10²¹ | +0.057 | +9 | −84 | −59 | −61 | −28 | 3.68×10¹⁸ |
| 600 | 10¹⁷ | −0.469 | −855 | −912 | −895 | −896 | −869 | 2.98×10¹⁴ |
| 600 | 3×10¹⁷ | −0.412 | −760 | −818 | −800 | −801 | −774 | 8.95×10¹⁴ |
| 600 | 10¹⁸ | −0.350 | −656 | −714 | −696 | −698 | −671 | 2.98×10¹⁵ |
| 600 | 3×10¹⁸ | −0.293 | −562 | −619 | −602 | −603 | −576 | 8.94×10¹⁵ |
| 600 | 10¹⁹ | −0.230 | −458 | −516 | −498 | −499 | −472 | 2.97×10¹⁶ |
| 600 | 3×10¹⁹ | −0.173 | −363 | −421 | −403 | −404 | −377 | 8.85×10¹⁶ |
| 600 | 10²⁰ | −0.110 | −258 | −317 | −298 | −300 | −273 | 2.88×10¹⁷ |
| 600 | 3×10²⁰ | −0.049 | −161 | −222 | −201 | −203 | −177 | 8.03×10¹⁷ |
| 600 | 10²¹ | +0.027 | −49 | −117 | −85 | −89 | −66 | 2.05×10¹⁸ |
| 900 | 10¹⁷ | −0.744 | −883 | −929 | −909 | −912 | −894 | 1.87×10¹⁴ |
| 900 | 3×10¹⁷ | −0.659 | −789 | −835 | −814 | −817 | −799 | 5.61×10¹⁴ |
| 900 | 10¹⁸ | −0.565 | −685 | −732 | −711 | −713 | −695 | 1.87×10¹⁵ |
| 900 | 3×10¹⁸ | −0.480 | −590 | −637 | −616 | −619 | −601 | 5.61×10¹⁵ |
| 900 | 10¹⁹ | −0.387 | −486 | −533 | −512 | −515 | −497 | 1.87×10¹⁶ |
| 900 | 3×10¹⁹ | −0.301 | −392 | −439 | −417 | −420 | −402 | 5.56×10¹⁶ |
| 900 | 10²⁰ | −0.206 | −287 | −334 | −312 | −315 | −297 | 1.81×10¹⁷ |
| 900 | 3×10²⁰ | −0.117 | −190 | −238 | −214 | −218 | −200 | 5.12×10¹⁷ |
| 900 | 10²¹ | −0.009 | −77 | −127 | −99 | −103 | −86 | 1.36×10¹⁸ |

With four different tenths of the k-points left out of the fit, the mean S at 300 K and 10¹⁹ electrons per cm³ is −458.3, −457.6, −457.4 and −457.5.

### Limits

The error bar on a Seebeck coefficient from the bands alone is its largest change when a tenth of the k-points is left out of the fit. That covers the sampling alone, and not the functional or the model. No power factor is given for holes. The holes' conductivity mass is over 3 electron masses, so they would go only about an atomic spacing between collisions, and band transport doesn't describe them. No power factor is given for electrons. The electrons' conductivity mass is over 3 electron masses, so they would go only about an atomic spacing between collisions, and band transport doesn't describe them. The holes are so heavy that they may hop, and the Seebeck coefficient of a band then doesn't apply. The electrons are so heavy that they may hop, and the Seebeck coefficient of a band then doesn't apply. The bands are taken as rigid, and as they are at 0 K. Whether the crystal can be doped so far, or survives these temperatures, isn't decided here.
